# Simulated properties of Na5SbO, polymorph S3

The nominal charges in Na5SbO are Na +1, Sb -3 and O -2. A structure search gave the polymorphs and their orderings their names. “The learned potential” is the interatomic potential of that search. Our DFT code, like VASP, is a plane-wave DFT code. These logs supplement a report on the compound, whose other calculations supply the inputs that aren't derived here.

S3, an ordered state, as relaxed in r²SCAN+rVV10 with no U, in fractional coordinates:
C2/m; a 32.273, b 6.268, c 5.968, α 90.0, β 99.6, γ 90.0
Na 8j 0.914 0.743 0.729
Na 8j 0.749 0.259 0.224
Na 4h 0.000 0.267 0.500
Na 8j 0.663 0.741 0.972
Na 4g 0.000 0.285 0.000
Na 4i 0.673 0.500 0.574
Na 4i 0.921 0.500 0.330
Sb 4i 0.826 0.500 0.552
Sb 4i 0.575 0.500 0.799
O 4i 0.785 0.000 0.057
O 4i 0.535 0.000 0.297
Na has 3 or 4 Sb/O at 2.27–3.62 Å (uncounted ones from 3.60).
By those neighbours, the Na polyhedra share corners, edges and faces with one another and form a three-dimensional network. All the bonds between cations and anions together form a three-dimensional network.

A calculation below may use another cell or other axes, or relax the structure again.

## Charges and bonding of Na5SbO in polymorph S3

It is one ordered structure, in space group C2/m.

Bader's analysis divides space at the surfaces across which the electron density has no gradient, so that each nucleus has a basin. The basins were found in the density of all electrons, rebuilt from the projector-augmented waves, with the weights of Yu and Trinkle in critic2. The smooth valence density was then added up in them, since a grid can't resolve the cusps at the nuclei.

The cell has 28 atoms, and these vectors in Å, which fix the axes x, y and z and all fractional coordinates: a₁ = (1.0104, 0.0000, -5.8820); a₂ = (0.0000, -6.2684, 0.0000); a₃ = (-16.1365, 3.1342, -0.0275). The density is that of r²SCAN+rVV10 in VASP at 600 eV, on a 4×4×2 mesh of k-points, and is tabulated on a grid of 100×108×288 points.

```
       N       E                     dE             d eps       ncg     rms          rms(c)
DAV:   1    -0.215931917613E+03   -0.21593E+03   -0.60936E+00  7112   0.153E+01    0.240E+00
DAV:   2    -0.215708208971E+03    0.22371E+00   -0.67586E-01  8624   0.969E+00    0.883E-01
DAV:   3    -0.215707620849E+03    0.58812E-03   -0.31764E-01  8792   0.253E+00    0.843E-01
DAV:   4    -0.215704472919E+03    0.31479E-02   -0.75261E-02  8064   0.162E+00    0.377E-01
DAV:   5    -0.215697055617E+03    0.74173E-02   -0.21733E-02  7272   0.830E-01    0.322E-01
DAV:   6    -0.215694843337E+03    0.22123E-02   -0.12991E-02  7408   0.515E-01    0.820E-02
DAV:   7    -0.215694476129E+03    0.36721E-03   -0.24417E-03  7632   0.282E-01    0.585E-02
DAV:   8    -0.215694313147E+03    0.16298E-03   -0.21492E-04  5696   0.150E-01    0.210E-02
DAV:   9    -0.215694236496E+03    0.76651E-04   -0.11701E-04  5160   0.569E-02    0.111E-02
DAV:  10    -0.215694192105E+03    0.44391E-04   -0.53832E-06  3352   0.457E-02    0.344E-03
DAV:  11    -0.215694171161E+03    0.20944E-04   -0.38426E-06  3072   0.383E-02    0.131E-03
DAV:  12    -0.215694176228E+03   -0.50670E-05   -0.30462E-06  2952   0.403E-02
   1 F= -.21569418E+03 E0= -.21569418E+03  d E =-.247920E-12
```

This is critic2's table, with the atoms in order of atomic number. Volumes are in bohr³, each of 0.14818 Å³. The last column has the valence electrons in each basin, and the columns cp, ncp and mult, which label the sites, aren't used. Nor are Pop and Lap, the sums of the whole density and its Laplacian, which the cusps spoil.

```
* Integrated atomic properties
# Integrable properties 1 to 4
# Id   cp   ncp   Name  Z   mult     Volume            Pop             Lap          electrons
  1    1    1      O    8   --   1.57587016E+02  9.64459996E+00  7.81382144E-02  7.63056640E+00
  2    2    2      O    8   --   1.55684619E+02  9.63860871E+00 -2.95273447E-03  7.62867188E+00
  3    3    2      O    8   --   1.55684639E+02  9.63859377E+00 -3.32502866E-03  7.62867214E+00
  4    4    1      O    8   --   1.57587054E+02  9.64457489E+00  7.83136669E-02  7.63056679E+00
  5    5    3      Na   11  --   7.39865687E+01  1.02466921E+01  4.01108137E-02  6.22431814E+00
  6    6    4      Na   11  --   6.90349955E+01  1.01831727E+01 -2.46231433E-02  6.21005283E+00
  7    7    5      Na   11  --   6.67824281E+01  1.04627471E+01  3.31250986E-02  6.21244111E+00
  8    8    6      Na   11  --   7.37910603E+01  1.02215962E+01  2.33188803E-03  6.22501141E+00
  9    9    7      Na   11  --   7.08736131E+01  1.04593799E+01  1.59762657E-01  6.20730349E+00
  10   10   3      Na   11  --   7.39905265E+01  1.01630452E+01  7.24346463E-02  6.22404203E+00
  11   11   6      Na   11  --   7.37910588E+01  1.02215442E+01  2.36841297E-03  6.22501185E+00
  12   12   4      Na   11  --   6.91719364E+01  1.01772338E+01  1.13301497E-01  6.21021467E+00
  13   13   5      Na   11  --   6.67824301E+01  1.04625867E+01  3.27697245E-02  6.21244098E+00
  14   14   8      Na   11  --   7.68885689E+01  1.01266089E+01 -1.33230582E-01  6.21861703E+00
  15   15   3      Na   11  --   7.39905297E+01  1.01629919E+01  7.24235042E-02  6.22404178E+00
  16   16   4      Na   11  --   6.90349951E+01  1.01830388E+01 -2.46805737E-02  6.21005311E+00
  17   17   4      Na   11  --   6.91719342E+01  1.01771062E+01  1.13292205E-01  6.21021490E+00
  18   18   6      Na   11  --   7.38551501E+01  1.02285147E+01 -4.49073540E-02  6.22497899E+00
  19   19   6      Na   11  --   7.38551601E+01  1.02285732E+01 -4.50165555E-02  6.22497880E+00
  20   20   7      Na   11  --   7.08736151E+01  1.04592189E+01  1.59608769E-01  6.20730338E+00
  21   21   8      Na   11  --   7.68885819E+01  1.01265804E+01 -1.33209504E-01  6.21861726E+00
  22   22   9      Na   11  --   7.57341032E+01  1.02113385E+01  1.86725065E-01  6.21779515E+00
  23   23   3      Na   11  --   7.39865729E+01  1.02468877E+01  3.99514085E-02  6.22431864E+00
  24   24   9      Na   11  --   7.57341012E+01  1.02111978E+01  1.86574130E-01  6.21779530E+00
  25   25   10     Sb   51  --   4.84407914E+02  5.18281436E+01 -7.25077643E-02  1.72827029E+01
  26   26   11     Sb   51  --   4.86303113E+02  5.20980412E+01 -4.07281916E-01  1.72832818E+01
  27   27   11     Sb   51  --   4.86303146E+02  5.20950276E+01 -4.07171398E-01  1.72832820E+01
  28   28   10     Sb   51  --   4.84407945E+02  5.18290455E+01 -7.23251457E-02  1.72827029E+01
------------------------------------------------------------------------------------------------
  Sum                            4.01618338E+03  4.51376690E+02 -9.97216199E-12  2.23999998E+02
```

critic2 took 9.6 s, reading the grids included, with 16 threads (AMD EPYC).

The basins hold 224.000 of the cell's 224 valence electrons, and fill 595.14 of its 595.14 Å³. An atom's charge is the valence count that the calculation gives it, less the electrons N in its basin. Its radius is that of a sphere of the basin's volume.

| Site | Atoms | Fractional position | Valence | N | Charge (e) | Volume (Å³) | Radius (Å) |
| --- | --- | --- | --- | --- | --- | --- | --- |
| Na1 | 4 | 0.271 0.343 0.172 | 7 | 6.224 | +0.776 | 10.96 | 1.38 |
| Na2 | 4 | 0.776 0.992 0.503 | 7 | 6.210 | +0.790 | 10.24 | 1.35 |
| Na3 | 2 | 0.500 0.733 0.000 | 7 | 6.212 | +0.788 | 9.90 | 1.33 |
| Na4 | 4 | 0.028 0.596 0.673 | 7 | 6.225 | +0.775 | 10.94 | 1.38 |
| Na5 | 2 | 0.000 0.715 0.000 | 7 | 6.207 | +0.793 | 10.50 | 1.36 |
| Na6 | 2 | 0.426 0.827 0.655 | 7 | 6.219 | +0.781 | 11.39 | 1.40 |
| Na7 | 2 | 0.670 0.579 0.159 | 7 | 6.218 | +0.782 | 11.22 | 1.39 |
| Sb1 | 2 | 0.448 0.674 0.349 | 15 | 17.283 | -2.283 | 71.78 | 2.58 |
| Sb2 | 2 | 0.201 0.925 0.849 | 15 | 17.283 | -2.283 | 72.06 | 2.58 |
| O1 | 2 | 0.943 0.215 0.431 | 6 | 7.631 | -1.631 | 23.35 | 1.77 |
| O2 | 2 | 0.703 0.465 0.931 | 6 | 7.629 | -1.629 | 23.07 | 1.77 |

For an error bar the charges were found again in r²SCAN with lighter settings: 500 eV, a 2×2×1 mesh, a grid of 90×90×240 points and no rVV10.

```
* Integrated atomic properties
# Integrable properties 1 to 4
# Id   cp   ncp   Name  Z   mult     Volume            Pop             Lap          electrons
  1    1    1      O    8   --   1.57092445E+02  9.61294199E+00  4.35441198E-01  7.62498814E+00
  2    2    2      O    8   --   1.55382457E+02  9.62498236E+00  4.42268332E-01  7.62436107E+00
  3    3    2      O    8   --   1.55382477E+02  9.62506585E+00  4.42006718E-01  7.62436132E+00
  4    4    1      O    8   --   1.57092485E+02  9.61300763E+00  4.37131407E-01  7.62498853E+00
  5    5    3      Na   11  --   7.39432429E+01  1.01946920E+01 -2.64746181E-01  6.21965491E+00
  6    6    4      Na   11  --   6.91120821E+01  1.01429999E+01 -3.27262882E-01  6.20904835E+00
  7    7    5      Na   11  --   6.68029470E+01  1.12124109E+01 -1.82526930E-01  6.21131874E+00
  8    8    6      Na   11  --   7.37487073E+01  1.00700699E+01 -6.02502461E-02  6.22050187E+00
  9    9    7      Na   11  --   7.10314158E+01  1.03369483E+01  9.46465832E-02  6.20671964E+00
  10   10   3      Na   11  --   7.39540200E+01  1.00941548E+01  3.67481917E-02  6.21940569E+00
  11   11   6      Na   11  --   7.37487053E+01  1.00699755E+01 -6.03721462E-02  6.22050230E+00
  12   12   4      Na   11  --   6.92637991E+01  1.02771809E+01  1.05457331E-01  6.20925358E+00
  13   13   5      Na   11  --   6.68029490E+01  1.12128841E+01 -1.82688699E-01  6.21131861E+00
  14   14   8      Na   11  --   7.62879191E+01  1.01005895E+01 -2.48444448E-01  6.21222775E+00
  15   15   3      Na   11  --   7.39540263E+01  1.00940515E+01  3.68253839E-02  6.21940547E+00
  16   16   4      Na   11  --   6.91120810E+01  1.01428139E+01 -3.28713688E-01  6.20904863E+00
  17   17   4      Na   11  --   6.92637960E+01  1.02766939E+01  1.05021418E-01  6.20925380E+00
  18   18   6      Na   11  --   7.38000508E+01  1.01391787E+01 -1.38826691E-01  6.22045381E+00
  19   19   6      Na   11  --   7.38000639E+01  1.01393280E+01 -1.39373921E-01  6.22045365E+00
  20   20   7      Na   11  --   7.10314186E+01  1.03368249E+01  9.46483314E-02  6.20671954E+00
  21   21   8      Na   11  --   7.62879305E+01  1.01006473E+01 -2.48292720E-01  6.21222797E+00
  22   22   9      Na   11  --   7.50432377E+01  1.02891289E+01  3.29317421E-01  6.21106095E+00
  23   23   3      Na   11  --   7.39432450E+01  1.01948912E+01 -2.64736658E-01  6.21965539E+00
  24   24   9      Na   11  --   7.50432328E+01  1.02892742E+01  3.29429136E-01  6.21106107E+00
  25   25   10     Sb   51  --   4.85434735E+02  5.13218636E+01 -1.75183814E-01  1.73058295E+01
  26   26   11     Sb   51  --   4.87194555E+02  5.32169349E+01 -4.59793924E-02  1.73051740E+01
  27   27   11     Sb   51  --   4.87194587E+02  5.32086429E+01 -4.61119277E-02  1.73051741E+01
  28   28   10     Sb   51  --   4.85434766E+02  5.13212565E+01 -1.75431106E-01  1.73058295E+01
------------------------------------------------------------------------------------------------
  Sum                            4.01618338E+03  4.53259434E+02 -5.58025848E-13  2.23999998E+02
```

critic2 took 5.8 s, reading the grids included, with 16 threads (Intel(R) Xeon(R) Processor).

Then they were found with those settings in the hybrid HSE06.

```
       N       E                     dE             d eps       ncg     rms          rms(c)
DAV:   1    -0.979159632467E+02   -0.97916E+02   -0.23321E+00  1545   0.819E+00    0.601E-01
DAV:   2    -0.979523935409E+02   -0.36430E-01   -0.31026E-01  1935   0.315E+00    0.505E-01
DAV:   3    -0.979506794131E+02    0.17141E-02   -0.81253E-03  1245   0.557E-01    0.359E-01
DAV:   4    -0.979488356378E+02    0.18438E-02   -0.14825E-03  1035   0.364E-01    0.258E-01
DAV:   5    -0.979480755082E+02    0.76013E-03   -0.12292E-03   945   0.419E-01    0.189E-01
DAV:   6    -0.979478084739E+02    0.26703E-03   -0.66581E-04   705   0.389E-01    0.139E-01
DAV:   7    -0.979476996736E+02    0.10880E-03   -0.42798E-04   630   0.453E-01    0.104E-01
DAV:   8    -0.979476619247E+02    0.37749E-04   -0.41636E-04   675   0.368E-01    0.769E-02
DAV:   9    -0.979476586642E+02    0.32605E-05   -0.33687E-04   630   0.411E-01    0.565E-02
DAV:  10    -0.979476773403E+02   -0.18676E-04   -0.37317E-04   690   0.340E-01    0.419E-02
DAV:  11    -0.979476935790E+02   -0.16239E-04   -0.20894E-04   630   0.316E-01    0.311E-02
DAV:  12    -0.979477126371E+02   -0.19058E-04   -0.21543E-04   660   0.262E-01    0.228E-02
DAV:  13    -0.979477250593E+02   -0.12422E-04   -0.12202E-04   585   0.252E-01    0.174E-02
DAV:  14    -0.979477352953E+02   -0.10236E-04   -0.10136E-04   585   0.193E-01
   1 F= -.97947735E+02 E0= -.97947735E+02  d E =-.170716E-28
```

```
* Integrated atomic properties
# Integrable properties 1 to 4
# Id   cp   ncp   Name  Z   mult     Volume            Pop             Lap          electrons
  1    1    1      O    8   --   1.55915980E+02  9.61055363E+00  4.01297154E-01  7.62276348E+00
  2    2    2      O    8   --   1.54115196E+02  9.62189283E+00  3.83130395E-01  7.62137313E+00
  3    3    2      O    8   --   1.54115193E+02  9.62197443E+00  3.83036656E-01  7.62137355E+00
  4    4    1      O    8   --   1.55915718E+02  9.61061531E+00  4.02923032E-01  7.62276443E+00
  5    5    3      Na   11  --   7.43781469E+01  1.02034796E+01 -2.44317419E-01  6.22817985E+00
  6    6    4      Na   11  --   6.94656945E+01  1.01489005E+01 -3.23309714E-01  6.21472079E+00
  7    7    5      Na   11  --   6.71868252E+01  1.12188848E+01 -2.07204269E-01  6.21751503E+00
  8    8    6      Na   11  --   7.42157209E+01  1.00787166E+01 -5.95870040E-02  6.22891318E+00
  9    9    7      Na   11  --   7.13783904E+01  1.03424707E+01  5.23168252E-02  6.21203103E+00
  10   10   3      Na   11  --   7.44122927E+01  1.01030444E+01  7.59618033E-02  6.22803215E+00
  11   11   6      Na   11  --   7.42156525E+01  1.00786216E+01 -5.96160966E-02  6.22891018E+00
  12   12   4      Na   11  --   6.96324156E+01  1.02831931E+01  1.29359326E-01  6.21502864E+00
  13   13   5      Na   11  --   6.71869412E+01  1.12193559E+01 -2.07353527E-01  6.21751432E+00
  14   14   8      Na   11  --   7.64997315E+01  1.01085105E+01 -2.80678917E-01  6.21988186E+00
  15   15   3      Na   11  --   7.44117473E+01  1.01029330E+01  7.60380640E-02  6.22802851E+00
  16   16   4      Na   11  --   6.94655785E+01  1.01487146E+01 -3.24610748E-01  6.21471990E+00
  17   17   4      Na   11  --   6.96325044E+01  1.02827052E+01  1.28822179E-01  6.21502859E+00
  18   18   6      Na   11  --   7.42452718E+01  1.01477725E+01 -1.42048707E-01  6.22880529E+00
  19   19   6      Na   11  --   7.42456108E+01  1.01479281E+01 -1.42702086E-01  6.22881186E+00
  20   20   7      Na   11  --   7.13784579E+01  1.03423465E+01  5.21112865E-02  6.21203067E+00
  21   21   8      Na   11  --   7.64999133E+01  1.01085693E+01 -2.80364587E-01  6.21987932E+00
  22   22   9      Na   11  --   7.53686469E+01  1.02968551E+01  1.59775372E-01  6.21856612E+00
  23   23   3      Na   11  --   7.43779782E+01  1.02036765E+01 -2.44211345E-01  6.22817761E+00
  24   24   9      Na   11  --   7.53684700E+01  1.02969994E+01  1.59817902E-01  6.21856480E+00
  25   25   10     Sb   51  --   4.84772652E+02  5.12872897E+01 -1.75083954E-01  1.72722255E+01
  26   26   11     Sb   51  --   4.86504674E+02  5.31828214E+01  2.31142141E-01  1.72719630E+01
  27   27   11     Sb   51  --   4.86504877E+02  5.31745317E+01  2.30744731E-01  1.72719731E+01
  28   28   10     Sb   51  --   4.84773096E+02  5.12866779E+01 -1.75388492E-01  1.72722220E+01
------------------------------------------------------------------------------------------------
  Sum                            4.01618338E+03  4.53260035E+02 -1.04142250E-11  2.23999998E+02
```

The error bar is the root of the sum of the squares of the two changes in each element's mean. It covers the settings and the choice between these two functionals, and not the choice of how to divide space.

| Element | First run (e) | Lighter settings (e) | HSE06 (e) | ± |
| --- | --- | --- | --- | --- |
| Na | +0.783 | +0.786 | +0.779 | 0.008 |
| Sb | -2.283 | -2.306 | -2.272 | 0.040 |
| O | -1.630 | -1.625 | -1.622 | 0.006 |

Hirshfeld's rule divides space otherwise. It shares the density at each point among the atoms in proportion to their free, neutral densities, and usually gives smaller charges. Here it was applied to the smooth valence density of the first run.

```
* Integrated atomic properties
# Integrable properties 1 to 4
# Id   cp   ncp   Name  Z   mult     Volume            Pop             Lap          electrons
  1    1    1      O    8   --   7.37161063E+01  8.61789315E+00 -2.14713700E+00  6.60708934E+00
  2    2    2      O    8   --   7.30572488E+01  8.61162784E+00 -2.14572623E+00  6.60499455E+00
  3    3    2      O    8   --   7.30572488E+01  8.61161342E+00 -2.14572429E+00  6.60499528E+00
  4    4    1      O    8   --   7.37161063E+01  8.61786942E+00 -2.14713197E+00  6.60709097E+00
  5    5    3      Na   11  --   1.40334910E+02  1.08453329E+01  5.98276298E-01  6.81944389E+00
  6    6    4      Na   11  --   1.31026870E+02  1.07800590E+01  8.01220536E-01  6.80381027E+00
  7    7    5      Na   11  --   1.27712305E+02  1.10688453E+01  8.09019967E-01  6.81497242E+00
  8    8    6      Na   11  --   1.38616039E+02  1.08181606E+01  6.06666830E-01  6.81804798E+00
  9    9    7      Na   11  --   1.34327738E+02  1.10476384E+01  7.94032800E-01  6.79276471E+00
  10   10   3      Na   11  --   1.40334847E+02  1.07619831E+01  5.98367595E-01  6.81944697E+00
  11   11   6      Na   11  --   1.38616039E+02  1.08181148E+01  6.06704606E-01  6.81805452E+00
  12   12   4      Na   11  --   1.31026917E+02  1.07739738E+01  8.01189200E-01  6.80381188E+00
  13   13   5      Na   11  --   1.27712305E+02  1.10686831E+01  8.09011871E-01  6.81497055E+00
  14   14   8      Na   11  --   1.40765448E+02  1.07144109E+01  5.85825416E-01  6.80308757E+00
  15   15   3      Na   11  --   1.40334847E+02  1.07619264E+01  5.98343091E-01  6.81944343E+00
  16   16   4      Na   11  --   1.31026870E+02  1.07799285E+01  8.01235061E-01  6.80381386E+00
  17   17   4      Na   11  --   1.31026917E+02  1.07738490E+01  8.01201189E-01  6.80381492E+00
  18   18   6      Na   11  --   1.38616013E+02  1.08251325E+01  6.06716262E-01  6.81805250E+00
  19   19   6      Na   11  --   1.38616013E+02  1.08251871E+01  6.06687874E-01  6.81804853E+00
  20   20   7      Na   11  --   1.34327738E+02  1.10474759E+01  7.94025624E-01  6.79276314E+00
  21   21   8      Na   11  --   1.40765448E+02  1.07143842E+01  5.85839954E-01  6.80308951E+00
  22   22   9      Na   11  --   1.36756220E+02  1.07954847E+01  6.05858913E-01  6.79859599E+00
  23   23   3      Na   11  --   1.40334910E+02  1.08455345E+01  5.98312578E-01  6.81945024E+00
  24   24   9      Na   11  --   1.36756220E+02  1.07953471E+01  6.05882298E-01  6.79859913E+00
  25   25   10     Sb   51  --   2.50666701E+02  4.98775985E+01 -1.26048433E+00  1.53456017E+01
  26   26   11     Sb   51  --   2.51134325E+02  5.01515748E+01 -1.25386524E+00  1.53502710E+01
  27   27   11     Sb   51  --   2.51134325E+02  5.01485613E+01 -1.25386087E+00  1.53502713E+01
  28   28   10     Sb   51  --   2.50666701E+02  4.98785001E+01 -1.26048804E+00  1.53456014E+01
------------------------------------------------------------------------------------------------
  Sum                            4.01618338E+03  4.51376690E+02 -3.15139026E-11  2.23999998E+02
```

critic2 took 32.7 s, reading the grids included, with 16 threads (AMD EPYC).

| Element | Valence | Mean N | Hirshfeld charge (e) | Bader charge (e) |
| --- | --- | --- | --- | --- |
| Na | 7 | 6.809 | +0.191 | +0.783 |
| Sb | 15 | 15.348 | -0.348 | -2.283 |
| O | 6 | 6.606 | -0.606 | -1.630 |

The nominal charges are oxidation states that were assumed with the composition, and not calculated, so they need not be this structure's. Against them the mean Bader charges are Na +0.78 for +1 (78%), Sb -2.28 for -3 (76%) and O -1.63 for -2 (81%).

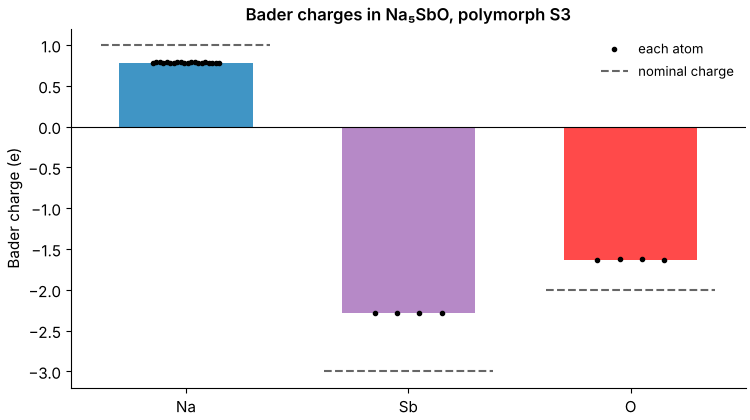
The Bader charge of each atom (dots) and each element's mean (bars), with the assumed nominal charges (dashed).

Neighbours are pairs with no third atom in the sphere that they span, and within 1.2 times either atom's nearest distance, with each distance scaled by the two covalent radii. A contact with under a fifth of the density of the densest one between the same elements is left out, as is one whose line dips twice. Along each pair's straight line the density of all electrons was interpolated, and its least value found. That lies close to the bond critical point of an unbent bond. It is low where closed shells touch, and higher where electrons are shared. Its place divides the distance into two radii.

| Pair | Distance (Å) | In the cell | Least density (e/Å³) | First radius (Å) | Second radius (Å) |
| --- | --- | --- | --- | --- | --- |
| Na1–O2 | 2.270 | 4 | 0.187 | 1.02 | 1.25 |
| Na4–O1 | 2.284 | 4 | 0.182 | 1.03 | 1.26 |
| Na3–O2 | 2.305 | 4 | 0.171 | 1.04 | 1.27 |
| Na2–O1 | 2.319 | 4 | 0.166 | 1.02 | 1.30 |
| Na5–O2 | 2.352 | 4 | 0.156 | 1.03 | 1.32 |
| Na2–O1 | 2.375 | 4 | 0.149 | 1.04 | 1.33 |
| Na6–O1 | 2.395 | 2 | 0.145 | 1.05 | 1.34 |
| Na7–O2 | 2.445 | 2 | 0.133 | 1.08 | 1.37 |
| Na1–Sb2 | 3.214 | 4 | 0.081 | 1.19 | 2.02 |
| Na6–Sb1 | 3.224 | 4 | 0.078 | 1.19 | 2.03 |
| Na4–Sb2 | 3.226 | 4 | 0.080 | 1.19 | 2.03 |
| Na3–Sb2 | 3.232 | 4 | 0.076 | 1.20 | 2.04 |
| Na7–Sb2 | 3.235 | 4 | 0.078 | 1.20 | 2.04 |
| Na4–Sb1 | 3.242 | 4 | 0.079 | 1.20 | 2.04 |
| Na1–Sb1 | 3.253 | 4 | 0.076 | 1.20 | 2.05 |
| Na2–Sb1 | 3.264 | 4 | 0.073 | 1.21 | 2.06 |
| Na2–Sb1 | 3.358 | 4 | 0.066 | 1.21 | 2.15 |
| Na5–Sb2 | 3.397 | 4 | 0.063 | 1.22 | 2.17 |
| Na7–Sb1 | 3.533 | 2 | 0.053 | 1.27 | 2.26 |
| Na4–Sb1 | 3.593 | 4 | 0.048 | 1.29 | 2.30 |
| Na1–Sb2 | 3.603 | 4 | 0.047 | 1.30 | 2.31 |
| Na6–Sb2 | 3.617 | 2 | 0.047 | 1.30 | 2.31 |
| Na5–Na5 | 2.690 | 1 | 0.043 | 1.34 | 1.34 |
| Na2–Na2 | 2.691 | 2 | 0.045 | 1.35 | 1.35 |
| Na1–Na7 | 2.864 | 4 | 0.038 | 1.43 | 1.43 |
| Na4–Na6 | 2.875 | 4 | 0.039 | 1.44 | 1.44 |
| Na2–Na4 | 2.909 | 4 | 0.039 | 1.45 | 1.45 |
| Na3–Na3 | 2.922 | 1 | 0.049 | 1.46 | 1.46 |
| Na1–Na5 | 2.970 | 4 | 0.041 | 1.49 | 1.49 |
| Na3–Na7 | 2.978 | 4 | 0.037 | 1.49 | 1.49 |
| Na3–Na5 | 2.986 | 4 | 0.039 | 1.49 | 1.49 |
| Na2–Na2 | 3.017 | 2 | 0.036 | 1.51 | 1.51 |
| Na4–Na4 | 3.017 | 2 | 0.046 | 1.51 | 1.51 |
| Na1–Na1 | 3.048 | 2 | 0.048 | 1.52 | 1.52 |
| Na2–Na6 | 3.086 | 4 | 0.040 | 1.54 | 1.54 |
| Na1–Na1 | 3.221 | 2 | 0.027 | 1.61 | 1.61 |
| Na2–Na4 | 3.251 | 4 | 0.050 | 1.46 | 1.79 |
| Na4–Na4 | 3.251 | 2 | 0.026 | 1.63 | 1.63 |
| Na1–Na4 | 3.308 | 4 | 0.031 | 1.65 | 1.65 |
| Na3–Na3 | 3.346 | 1 | 0.028 | 1.67 | 1.67 |
| Na4–Na7 | 3.402 | 4 | 0.026 | 1.70 | 1.70 |

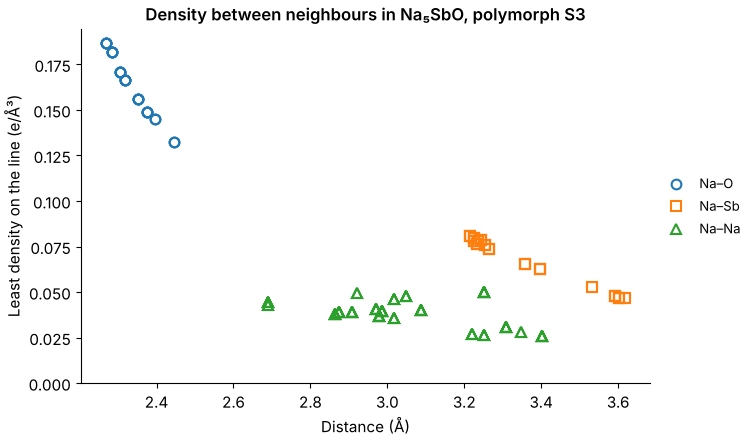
The least electron density on the straight line between each pair of neighbours, against their distance.

This is the density in e/Å³ along the densest contact of each pair of elements, against the share of the way from the first atom to the second.

| Share | Na–O, 2.27 Å | Na–Sb, 3.21 Å | Na–Na, 3.25 Å |
| --- | --- | --- | --- |
| 0.15 | 12 | 4.05 | 3.87 |
| 0.20 | 5.04 | 1.15 | 1.07 |
| 0.25 | 2.05 | 0.349 | 0.32 |
| 0.30 | 0.855 | 0.134 | 0.116 |
| 0.35 | 0.389 | 0.0836 | 0.0624 |
| 0.40 | 0.222 | 0.0858 | 0.0511 |
| 0.45 | 0.187 | 0.107 | 0.0498 |
| 0.50 | 0.224 | 0.143 | 0.0501 |
| 0.55 | 0.32 | 0.196 | 0.0504 |
| 0.60 | 0.491 | 0.273 | 0.0522 |
| 0.65 | 0.79 | 0.398 | 0.0636 |
| 0.70 | 1.32 | 0.647 | 0.117 |
| 0.75 | 2.2 | 1.37 | 0.32 |
| 0.80 | 3.61 | 4.13 | 1.07 |
| 0.85 | 5.59 | 14.2 | 3.87 |

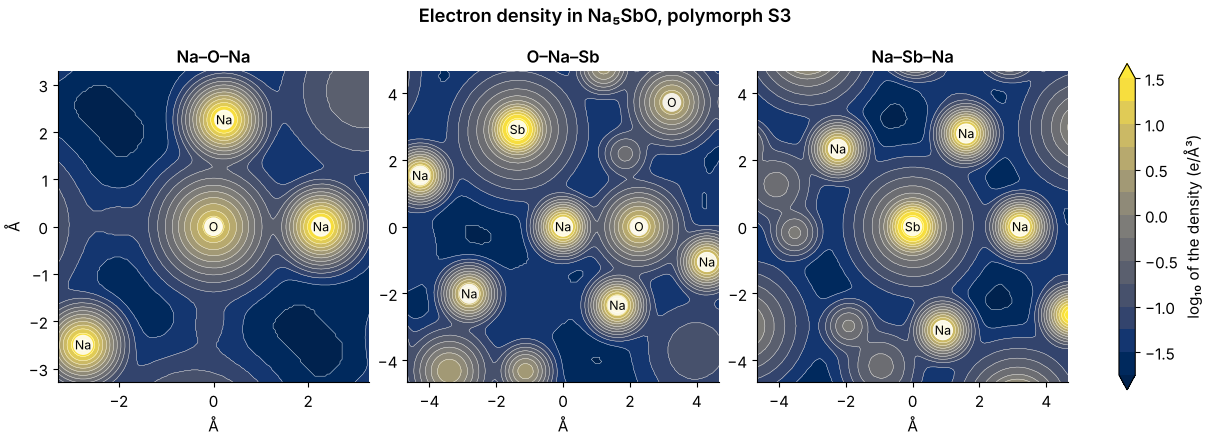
The density of all electrons in planes through Na–O–Na, O–Na–Sb and Na–Sb–Na, with contours a quarter of a decade apart. Atoms within 0.35 Å of a plane are labelled.

The electron localisation function, ELF, is near 1 where electrons pair, 0.5 in a uniform gas, and near 0 between closed shells. It was found from the smooth valence orbitals on a grid of 36×40×98 points, so it is only qualitative near a nucleus, and means nothing inside the cores. These are its values along the same lines.

| Share | Na–O | Na–Sb | Na–Na |
| --- | --- | --- | --- |
| 0.25 | 0.31 | 0.20 | 0.20 |
| 0.30 | 0.28 | 0.04 | 0.04 |
| 0.35 | 0.13 | 0.03 | 0.02 |
| 0.40 | 0.03 | 0.17 | 0.04 |
| 0.45 | 0.04 | 0.50 | 0.09 |
| 0.50 | 0.19 | 0.69 | 0.13 |
| 0.55 | 0.48 | 0.71 | 0.10 |
| 0.60 | 0.70 | 0.63 | 0.05 |
| 0.65 | 0.79 | 0.52 | 0.02 |
| 0.70 | 0.83 | 0.48 | 0.03 |
| 0.75 | 0.84 | 0.41 | 0.20 |

| Pair | Mean ELF where the density is least |
| --- | --- |
| Na–O | 0.03 |
| Na–Sb | 0.05 |
| Na–Na | 0.05 |

Its maxima above 0.6 that lie over 0.45 Å from every nucleus mark bonding pairs, lone pairs, or the closed outer shell of an anion or a cation. One this close to a heavy atom can lie inside its core. In a void with almost no density the function is unreliable. Those over 0.5 Å beyond the nearest atom's covalent radius aren't listed. This is the highest beside each site.

| Nearest site | ELF | Fractional position | Distance (Å) | Next nearest | Its distance (Å) |
| --- | --- | --- | --- | --- | --- |
| O1 | 0.84 | 0.028 0.875 0.561 | 0.62 | Na2 | 1.87 |
| O2 | 0.84 | 0.278 0.625 0.061 | 0.61 | Na5 | 1.93 |
| Sb2 | 0.75 | 0.222 0.175 0.888 | 1.57 | Na7 | 2.00 |
| Sb1 | 0.75 | 0.472 0.500 0.408 | 1.59 | Na2 | 2.18 |

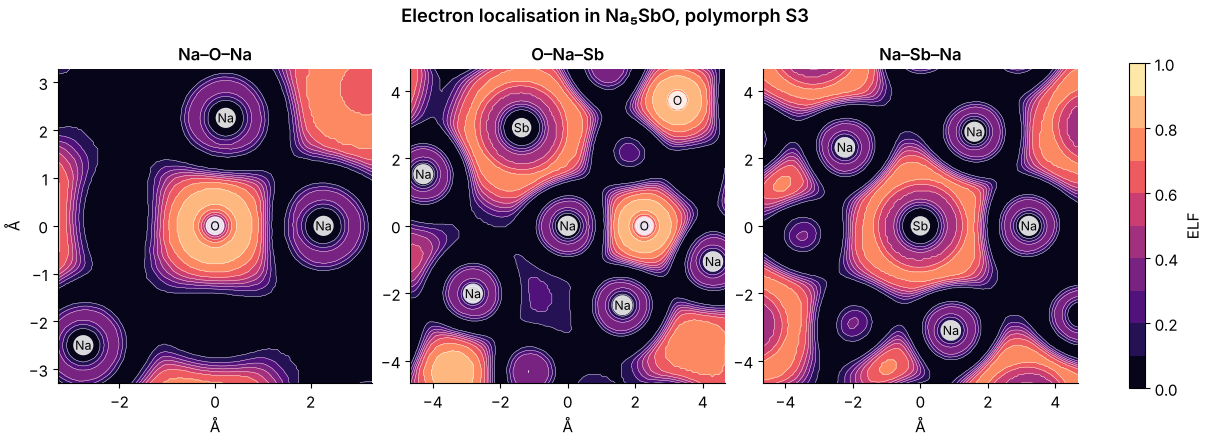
The electron localisation function of the valence electrons in planes through Na–O–Na, O–Na–Sb and Na–Sb–Na. Atoms within 0.35 Å of a plane are labelled, and values inside their cores mean nothing. Any specks or ragged edges where the density is low are numerical noise.

VASP averages an electron's electrostatic energy in the smooth density over a small sphere round each nucleus. Between atoms of one element, a lower energy tends to bind the core electrons more tightly. It isn't a core level, which also feels exchange and correlation, and the true shape of the atom's own shells inside its sphere. So calculated core levels can split by more or less. These are VASP's values in eV, with the atoms in order of atomic number.

```
 average (electrostatic) potential at core
       1-120.3807       2-120.3725       3-120.3727       4-120.3807       5 -52.4872
       6 -52.1181       7 -51.8864       8 -52.5280       9 -52.2281      10 -52.4869
      11 -52.5276      12 -52.1182      13 -51.8865      14 -52.7732      15 -52.4871
      16 -52.1180      17 -52.1181      18 -52.5275      19 -52.5278      20 -52.2282
      21 -52.7730      22 -52.8656      23 -52.4868      24 -52.8653      25 -88.9358
      26 -88.9185      27 -88.9186      28 -88.9358
```

| Site | Energy at the core (eV) | Below the element's mean (eV) | Madelung potential of the Bader charges (V) | Of the nominal charges (V) |
| --- | --- | --- | --- | --- |
| Na1 | -52.487 | +0.09 | -6.49 | -8.34 |
| Na2 | -52.118 | -0.28 | -7.25 | -8.96 |
| Na3 | -51.886 | -0.52 | -7.79 | -9.72 |
| Na4 | -52.528 | +0.13 | -6.43 | -8.23 |
| Na5 | -52.228 | -0.17 | -7.02 | -8.68 |
| Na6 | -52.773 | +0.37 | -6.30 | -8.03 |
| Na7 | -52.865 | +0.46 | -6.31 | -8.04 |
| Sb1 | -88.936 | +0.01 | +16.03 | +20.96 |
| Sb2 | -88.919 | -0.01 | +16.01 | +20.89 |
| O1 | -120.381 | 0.00 | +16.73 | +20.98 |
| O2 | -120.373 | 0.00 | +16.71 | +20.93 |

The Madelung potentials are Ewald sums over point charges at the other nuclei. A higher one binds electrons more tightly, but it leaves out the atom's own charge and the shapes of its neighbours, so it need not follow small shifts. Their energy, E = ½ Σ qV, is -6.45 eV per atom with the Bader charges and -10.53 with the nominal ones.

## Thermal expansion and heat capacity of polymorph S3

The phonons here are calculated in the learned interatomic potential that was used for the structure search.

A harmonic crystal doesn't expand. A real one does because its frequencies change with strain, so that straining it can lower the phonons' free energy at the cost of some elastic energy. Two routes are taken. The first expands to first order about the static structure, which gives every direction. The second finds the least of the free energy over several volumes, which also gives the bulk modulus against temperature, but it keeps the static shape of the cell at each volume. Neither includes the change of frequency that the phonons' own amplitudes bring.

### Polymorph S3

The structure (C2/m, 28 atoms) was taken from DFT and relaxed again in the learned potential, since phonons need a structure at rest in the forces that are used. Its volume went from 21.255 to 21.454 Å³ per atom, a change of 0.9%, and the furthest that an atom moved within the cell was 0.026 Å. The conventional cell is then a = 32.582, b = 6.284 and c = 5.958 Å, with α = 90.0°, β = 100.0° and γ = 90.0°.

The force constants come from moving each of the 28 atoms of the primitive cell by ±0.02 Å along three axes, in a supercell of 252 atoms whose shortest repeat is 18.9 Å. On a mesh of 12×12×4 wave vectors, which avoids Γ, the frequencies reach 11.84 THz and average 5.23 THz. The lowest is 0.25 THz, so none is imaginary.

The mesh's modes are spread as follows, per atom of the crystal. Each mode is divided among the elements by their shares of its kinetic energy.

| Frequency (THz) | All | O | Na | Sb |
| --- | --- | --- | --- | --- |
| 0.00 to 0.39 | 0.0009 | 0.0001 | 0.0004 | 0.0004 |
| 0.39 to 0.79 | 0.0057 | 0.0003 | 0.0026 | 0.0028 |
| 0.79 to 1.18 | 0.0286 | 0.0011 | 0.0163 | 0.0113 |
| 1.18 to 1.58 | 0.0748 | 0.0021 | 0.0402 | 0.0325 |
| 1.58 to 1.97 | 0.1369 | 0.0030 | 0.0663 | 0.0676 |
| 1.97 to 2.37 | 0.1861 | 0.0033 | 0.0913 | 0.0915 |
| 2.37 to 2.76 | 0.2176 | 0.0044 | 0.1014 | 0.1119 |
| 2.76 to 3.16 | 0.1765 | 0.0038 | 0.1246 | 0.0480 |
| 3.16 to 3.55 | 0.1598 | 0.0056 | 0.1299 | 0.0244 |
| 3.55 to 3.95 | 0.1606 | 0.0059 | 0.1378 | 0.0169 |
| 3.95 to 4.34 | 0.1667 | 0.0050 | 0.1529 | 0.0088 |
| 4.34 to 4.73 | 0.1520 | 0.0044 | 0.1435 | 0.0042 |
| 4.73 to 5.13 | 0.1437 | 0.0054 | 0.1358 | 0.0025 |
| 5.13 to 5.52 | 0.1212 | 0.0031 | 0.1168 | 0.0012 |
| 5.52 to 5.92 | 0.1364 | 0.0048 | 0.1307 | 0.0010 |
| 5.92 to 6.31 | 0.1410 | 0.0039 | 0.1364 | 0.0007 |
| 6.31 to 6.71 | 0.1720 | 0.0069 | 0.1645 | 0.0007 |
| 6.71 to 7.10 | 0.1575 | 0.0058 | 0.1511 | 0.0006 |
| 7.10 to 7.50 | 0.0944 | 0.0035 | 0.0906 | 0.0003 |
| 7.50 to 7.89 | 0.0859 | 0.0049 | 0.0806 | 0.0004 |
| 7.89 to 8.29 | 0.0505 | 0.0037 | 0.0467 | 0.0001 |
| 8.29 to 8.68 | 0.0465 | 0.0355 | 0.0109 | 0.0001 |
| 8.68 to 9.07 | 0.0494 | 0.0369 | 0.0123 | 0.0001 |
| 9.07 to 9.47 | 0.0176 | 0.0148 | 0.0028 | 0.0001 |
| 9.47 to 9.86 | 0.0244 | 0.0197 | 0.0047 | 0.0001 |
| 9.86 to 10.26 | 0.0933 | 0.0744 | 0.0188 | 0.0001 |
| 10.26 to 10.65 | 0.0796 | 0.0648 | 0.0147 | 0.0001 |
| 10.65 to 11.05 | 0.0651 | 0.0556 | 0.0094 | 0.0001 |
| 11.05 to 11.44 | 0.0449 | 0.0375 | 0.0073 | 0.0001 |
| 11.44 to 11.84 | 0.0104 | 0.0086 | 0.0018 | 0.0000 |

#### Heat capacity and entropy

With x = hν/kT, a mode adds k·x²eˣ/(eˣ − 1)² to the heat capacity, k[x/(eˣ − 1) − ln(1 − e⁻ˣ)] to the entropy, and hν/2 + kT ln(1 − e⁻ˣ) to the free energy. These are averaged over the mesh, and given per atom. The mean square frequency is 34.42 THz², which corresponds to a Debye temperature of (h/k)·√(5⟨ν²⟩/3) = 364 K.

| T (K) | Free energy (meV) | Energy (meV) | Entropy (k) | Cv (k) | Cv (J/(g K)) |
| --- | --- | --- | --- | --- | --- |
| 0 | 32.42 | 32.42 | 0.0000 | 0.0000 | 0.0000 |
| 30 | 32.31 | 32.71 | 0.1520 | 0.3844 | 0.0885 |
| 40 | 32.12 | 33.15 | 0.2980 | 0.6444 | 0.1484 |
| 50 | 31.79 | 33.82 | 0.4695 | 0.8995 | 0.2072 |
| 75 | 30.28 | 36.37 | 0.9431 | 1.4495 | 0.3338 |
| 100 | 27.73 | 39.96 | 1.4187 | 1.8537 | 0.4269 |
| 125 | 24.19 | 44.27 | 1.8648 | 2.1381 | 0.4924 |
| 150 | 19.72 | 49.11 | 2.2733 | 2.3376 | 0.5384 |
| 200 | 8.35 | 59.76 | 2.9831 | 2.5825 | 0.5948 |
| 250 | −5.81 | 71.21 | 3.5752 | 2.7169 | 0.6257 |
| 300 | −22.33 | 83.10 | 4.0781 | 2.7967 | 0.6441 |
| 350 | −40.86 | 95.27 | 4.5134 | 2.8476 | 0.6558 |
| 400 | −61.15 | 107.61 | 4.8960 | 2.8817 | 0.6637 |
| 450 | −82.99 | 120.08 | 5.2368 | 2.9056 | 0.6692 |
| 500 | −106.23 | 132.64 | 5.5439 | 2.9230 | 0.6732 |
| 600 | −156.37 | 157.94 | 6.0791 | 2.9461 | 0.6785 |
| 700 | −210.77 | 183.39 | 6.5344 | 2.9602 | 0.6818 |
| 800 | −268.82 | 208.94 | 6.9303 | 2.9694 | 0.6839 |
| 900 | −330.08 | 234.56 | 7.2804 | 2.9758 | 0.6853 |
| 1000 | −394.19 | 260.22 | 7.5942 | 2.9803 | 0.6864 |

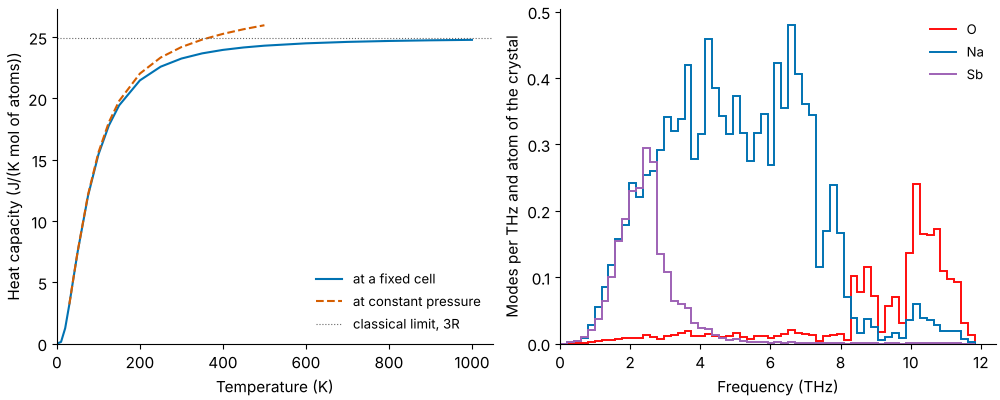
The lattice's heat capacity in S3 (left), and the density of the phonons from which it comes, divided among the elements by their shares of each mode's kinetic energy (right). The curve at constant pressure ends before the strain from warming passes 1.7% in the mean or 3% in one direction.

#### Stiffness

The cell was strained by ±0.6% in each of the six Voigt directions, with shears as engineering strains, and its atoms were relaxed each time. x, y and z are the Cartesian axes in which the conventional cell's unit vectors are a = (1.000, 0.000, 0.000), b = (0.000, 1.000, 0.000), c = (−0.173, 0.000, 0.985). Stresses are in GPa, and positive in tension.

| Strain | xx | yy | zz | yz | xz | xy | Energy (meV/atom) | Largest shift (Å) |
| --- | --- | --- | --- | --- | --- | --- | --- | --- |
| +xx | 0.322 | 0.073 | 0.087 | 0.000 | 0.038 | 0.000 | 0.131 | 0.008 |
| −xx | −0.333 | −0.077 | −0.093 | 0.000 | −0.041 | 0.000 | 0.133 | 0.007 |
| +yy | 0.074 | 0.367 | 0.093 | 0.000 | 0.004 | 0.000 | 0.148 | 0.004 |
| −yy | −0.076 | −0.379 | −0.100 | 0.000 | −0.004 | 0.000 | 0.152 | 0.004 |
| +zz | 0.090 | 0.095 | 0.229 | 0.000 | 0.009 | 0.000 | 0.093 | 0.017 |
| −zz | −0.092 | −0.098 | −0.240 | 0.000 | −0.010 | 0.000 | 0.096 | 0.017 |
| +yz | 0.000 | 0.000 | −0.002 | 0.126 | 0.000 | 0.018 | 0.051 | 0.009 |
| −yz | 0.000 | 0.000 | −0.002 | −0.126 | 0.000 | −0.018 | 0.051 | 0.009 |
| +xz | 0.039 | 0.005 | 0.009 | 0.000 | 0.116 | 0.000 | 0.047 | 0.005 |
| −xz | −0.041 | −0.005 | −0.011 | 0.000 | −0.119 | 0.000 | 0.048 | 0.005 |
| +xy | −0.001 | 0.000 | −0.002 | 0.018 | 0.000 | 0.114 | 0.046 | 0.006 |
| −xy | −0.001 | 0.000 | −0.002 | −0.018 | 0.000 | −0.114 | 0.046 | 0.006 |

Each column of the stiffness is the difference between two such stresses over 0.012. So C₁₁ = (0.322 − (−0.333))/0.012 = 54.6 GPa. Making the matrix symmetric and giving it the relaxed structure's symmetry changes no entry by more than 0.1 GPa.

| C (GPa) | xx | yy | zz | yz | xz | xy |
| --- | --- | --- | --- | --- | --- | --- |
| xx | 54.6 | 12.5 | 15.1 | 0.0 | 6.6 | 0.0 |
| yy | 12.5 | 62.2 | 16.1 | 0.0 | 0.8 | 0.0 |
| zz | 15.1 | 16.1 | 39.1 | 0.0 | 1.6 | 0.0 |
| yz | 0.0 | 0.0 | 0.0 | 21.1 | 0.0 | 3.0 |
| xz | 6.6 | 0.8 | 1.6 | 0.0 | 19.6 | 0.0 |
| xy | 0.0 | 0.0 | 0.0 | 3.0 | 0.0 | 19.0 |

Its least eigenvalue is 16.9 GPa, so it resists every strain. Its inverse is the compliance S, and one over the sum of S's upper left nine entries is the static bulk modulus under even pressure, 25.8 GPa.

#### Grüneisen parameters

The force constants were calculated again in each of the twelve strained cells. A mode with eigenvector e and angular frequency ω then has γᵢ = −⟨e|∂D/∂εᵢ|e⟩/(2ω²) = −∂ln ω/∂εᵢ, where D is the dynamical matrix, and its volume parameter is the mean of γ along x, y and z. The optical modes at Γ are these. Each tensor is given the relaxed structure's symmetry, since a supercell can have less. Modes within 0.005 THz share their mean. No separate long-range electric term is added to the phonons, so the splitting of longitudinal from transverse optical modes is missing at Γ and rough near it.

| Mode | THz | Mostly | γ xx | γ yy | γ zz | γ volume |
| --- | --- | --- | --- | --- | --- | --- |
| 4 | 1.19 | Sb 48% | 4.19 | 0.49 | −2.15 | 0.84 |
| 5 | 1.29 | Na 77% | 4.27 | −0.40 | 7.22 | 3.70 |
| 6 | 1.49 | Sb 61% | 2.27 | 0.91 | 1.40 | 1.52 |
| 7 | 1.50 | Na 57% | 3.73 | 0.07 | 2.59 | 2.13 |
| 8 | 1.69 | Na 50% | 3.83 | 0.30 | −1.03 | 1.04 |
| 9 | 1.71 | Na 86% | 3.76 | −2.50 | 6.82 | 2.69 |
| 10 | 1.72 | Na 59% | 4.23 | 0.15 | 5.93 | 3.44 |
| 11 | 1.81 | Na 82% | 4.60 | −0.54 | 8.64 | 4.23 |
| 12 | 2.04 | Na 93% | 3.70 | −0.86 | 6.89 | 3.24 |
| 13 | 2.08 | Na 65% | 2.40 | 1.08 | 0.53 | 1.34 |
| 14 | 2.28 | Na 54% | 3.43 | 0.64 | 1.24 | 1.77 |
| 15 | 2.40 | Sb 86% | 2.60 | 0.90 | 1.24 | 1.58 |
| 16 | 2.51 | Sb 68% | 0.48 | 1.96 | 2.10 | 1.51 |
| 17 | 2.55 | Na 53% | 2.82 | 1.40 | 0.97 | 1.73 |
| 18 | 2.66 | Na 51% | 3.59 | 0.92 | 1.55 | 2.02 |
| 19 | 2.67 | Na 81% | 3.89 | 0.89 | 2.76 | 2.52 |
| 20 | 2.69 | Na 85% | 4.15 | 1.70 | 0.61 | 2.15 |
| 21 | 2.73 | Sb 67% | 1.56 | 0.79 | 1.07 | 1.14 |
| 22 | 2.80 | Na 82% | 3.29 | 0.62 | 1.68 | 1.86 |
| 23 | 2.81 | Na 55% | 1.11 | 1.69 | 1.42 | 1.41 |
| 24 | 2.88 | Na 54% | 0.81 | 1.47 | 1.70 | 1.33 |
| 25 | 2.99 | Na 84% | 2.24 | 1.51 | 2.47 | 2.07 |
| 26 | 3.07 | Na 63% | 1.69 | 1.59 | 1.18 | 1.48 |
| 27 | 3.33 | Na 78% | 2.20 | 1.23 | 1.73 | 1.72 |
| 28 | 3.49 | Na 64% | 1.99 | 1.02 | 1.25 | 1.42 |
| 29 | 3.55 | Na 83% | 0.59 | 2.95 | 2.78 | 2.11 |
| 30 | 3.60 | Na 95% | 0.86 | 2.17 | 1.67 | 1.56 |
| 31 | 3.60 | Na 81% | 0.86 | 2.17 | 1.67 | 1.56 |
| 32 | 3.74 | Na 83% | 1.25 | 2.36 | 1.61 | 1.74 |
| 33 | 3.92 | Na 75% | 1.43 | 2.64 | 1.92 | 1.99 |
| 34 | 4.08 | Na 84% | 1.91 | 0.96 | 1.40 | 1.42 |
| 35 | 4.13 | Na 94% | 2.07 | 0.89 | 0.92 | 1.30 |
| 36 | 4.15 | Na 93% | 1.35 | 2.80 | 1.92 | 2.02 |
| 37 | 4.29 | Na 85% | 1.08 | 2.54 | 1.63 | 1.75 |
| 38 | 4.30 | Na 97% | 1.70 | 0.81 | 0.84 | 1.12 |
| 39 | 4.40 | Na 92% | 1.11 | 2.13 | 1.61 | 1.62 |
| 40 | 4.48 | Na 98% | 1.73 | 1.42 | 0.45 | 1.20 |
| 41 | 4.60 | Na 95% | 1.59 | 2.58 | 1.97 | 2.05 |
| 42 | 4.70 | Na 97% | 0.78 | 1.05 | 0.40 | 0.74 |
| 43 | 4.98 | Na 99% | 1.61 | 1.77 | 0.98 | 1.45 |
| 44 | 5.01 | Na 82% | 0.89 | 0.77 | 0.73 | 0.79 |
| 45 | 5.17 | Na 99% | 0.71 | 1.55 | 0.93 | 1.06 |
| 46 | 5.23 | Na 96% | 1.11 | 0.86 | 1.30 | 1.09 |
| 47 | 5.28 | Na 91% | 1.68 | 0.66 | 0.94 | 1.10 |
| 48 | 5.44 | Na 100% | 1.21 | 1.58 | 0.96 | 1.25 |
| 49 | 5.50 | Na 98% | 0.67 | 1.01 | 1.05 | 0.91 |
| 50 | 5.56 | Na 99% | 1.32 | 1.65 | 1.36 | 1.44 |
| 51 | 5.74 | Na 100% | 1.92 | 0.68 | 0.75 | 1.12 |
| 52 | 5.81 | Na 96% | 1.09 | 1.52 | 0.66 | 1.09 |
| 53 | 5.95 | Na 98% | 1.82 | 0.83 | 0.56 | 1.07 |
| 54 | 6.05 | Na 98% | 1.07 | 1.35 | 0.98 | 1.13 |
| 55 | 6.10 | Na 98% | 1.21 | 0.89 | 0.78 | 0.96 |
| 56 | 6.14 | Na 93% | 0.93 | 0.85 | 0.56 | 0.78 |
| 57 | 6.42 | Na 97% | 1.16 | 1.01 | 1.22 | 1.13 |
| 58 | 6.50 | Na 86% | 0.34 | 1.17 | −0.14 | 0.46 |
| 59 | 6.52 | Na 94% | 1.31 | 0.24 | 0.65 | 0.73 |
| 60 | 6.64 | Na 94% | 0.88 | 0.82 | 0.68 | 0.79 |
| 61 | 6.66 | Na 95% | 0.49 | 1.27 | −0.06 | 0.56 |
| 62 | 6.74 | Na 93% | 0.33 | 1.46 | 0.42 | 0.74 |
| 63 | 6.94 | Na 96% | 1.26 | 0.83 | 0.49 | 0.86 |
| 64 | 7.13 | Na 92% | 0.24 | 1.13 | 0.35 | 0.57 |
| 65 | 7.19 | Na 92% | 0.65 | −0.08 | 1.33 | 0.64 |
| 66 | 7.30 | Na 96% | 0.57 | 1.23 | 0.42 | 0.74 |
| 67 | 7.33 | Na 98% | 0.48 | 0.05 | 1.51 | 0.68 |
| 68 | 7.39 | Na 98% | 0.60 | 0.87 | 1.10 | 0.86 |
| 69 | 7.93 | Na 91% | 0.58 | 1.34 | 0.94 | 0.95 |
| 70 | 8.05 | Na 78% | 0.70 | 1.27 | 1.62 | 1.19 |
| 71 | 8.15 | Na 98% | 0.86 | 1.28 | 0.50 | 0.88 |
| 72 | 8.36 | O 58% | 0.92 | 1.50 | 0.95 | 1.12 |
| 73 | 8.40 | Na 94% | 0.94 | 0.73 | 0.72 | 0.80 |
| 74 | 8.76 | O 77% | 1.04 | 1.29 | 1.62 | 1.32 |
| 75 | 8.83 | O 81% | 1.08 | 1.39 | 1.26 | 1.24 |
| 76 | 9.32 | O 90% | 1.15 | 0.80 | 1.67 | 1.21 |
| 77 | 10.06 | O 81% | 1.57 | 1.97 | 0.81 | 1.45 |
| 78 | 10.13 | O 81% | 1.68 | 1.19 | 0.93 | 1.26 |
| 79 | 10.37 | O 76% | 1.15 | 1.69 | 0.28 | 1.04 |
| 80 | 10.45 | O 80% | 1.20 | 1.72 | 0.18 | 1.03 |
| 81 | 10.59 | O 86% | 1.46 | 0.94 | 0.82 | 1.07 |
| 82 | 10.69 | O 92% | 1.45 | 1.61 | 0.56 | 1.21 |
| 83 | 10.99 | O 84% | 1.19 | 1.29 | 0.17 | 0.88 |
| 84 | 11.37 | O 76% | 1.07 | 1.41 | 0.36 | 0.95 |

Over the whole mesh, with the branches numbered by frequency at each wave vector:

| Branch | Range (THz) | Mean γ | Its standard deviation | Heat capacity at 300 K (k) | Mostly |
| --- | --- | --- | --- | --- | --- |
| 1 | 0.25 to 1.73 | 3.48 | 2.69 | 0.997 | Na 51% |
| 2 | 0.27 to 1.81 | 2.96 | 1.94 | 0.996 | Na 51% |
| 3 | 0.43 to 1.86 | 2.58 | 1.23 | 0.995 | Na 52% |
| 4 | 0.91 to 1.92 | 2.46 | 0.88 | 0.995 | Na 50% |
| 5 | 1.09 to 1.98 | 1.85 | 0.60 | 0.994 | Sb 51% |
| 6 | 1.39 to 2.05 | 1.77 | 0.63 | 0.993 | Sb 54% |
| 7 | 1.49 to 2.11 | 1.90 | 0.65 | 0.992 | Na 50% |
| 8 | 1.61 to 2.23 | 1.85 | 0.51 | 0.991 | Na 52% |
| 9 | 1.68 to 2.26 | 1.81 | 0.49 | 0.991 | Sb 50% |
| 10 | 1.74 to 2.38 | 1.76 | 0.52 | 0.990 | Na 49% |
| 11 | 1.84 to 2.42 | 1.76 | 0.71 | 0.989 | Na 55% |
| 12 | 1.95 to 2.46 | 1.52 | 0.55 | 0.989 | Na 50% |
| 13 | 2.07 to 2.54 | 1.47 | 0.42 | 0.988 | Sb 50% |
| 14 | 2.16 to 2.57 | 1.41 | 0.30 | 0.987 | Sb 55% |
| 15 | 2.18 to 2.65 | 1.48 | 0.27 | 0.987 | Sb 53% |
| 16 | 2.41 to 2.71 | 1.38 | 0.25 | 0.986 | Sb 52% |
| 17 | 2.51 to 2.88 | 1.55 | 0.25 | 0.985 | Na 52% |
| 18 | 2.60 to 3.08 | 1.50 | 0.27 | 0.984 | Na 51% |
| 19 | 2.62 to 3.17 | 1.50 | 0.31 | 0.983 | Na 59% |
| 20 | 2.69 to 3.24 | 1.61 | 0.29 | 0.982 | Na 65% |
| 21 | 2.73 to 3.27 | 1.71 | 0.27 | 0.981 | Na 73% |
| 22 | 2.77 to 3.31 | 1.78 | 0.21 | 0.981 | Na 74% |
| 23 | 2.81 to 3.38 | 1.77 | 0.21 | 0.980 | Na 77% |
| 24 | 2.87 to 3.44 | 1.74 | 0.24 | 0.979 | Na 79% |
| 25 | 2.99 to 3.50 | 1.68 | 0.26 | 0.978 | Na 80% |
| 26 | 3.08 to 3.57 | 1.72 | 0.26 | 0.976 | Na 82% |
| 27 | 3.24 to 3.66 | 1.61 | 0.19 | 0.975 | Na 81% |
| 28 | 3.35 to 3.69 | 1.61 | 0.22 | 0.974 | Na 83% |
| 29 | 3.43 to 3.79 | 1.63 | 0.20 | 0.973 | Na 84% |
| 30 | 3.56 to 3.91 | 1.70 | 0.22 | 0.971 | Na 85% |
| 31 | 3.59 to 3.98 | 1.60 | 0.21 | 0.970 | Na 86% |
| 32 | 3.70 to 4.03 | 1.54 | 0.20 | 0.969 | Na 88% |
| 33 | 3.87 to 4.12 | 1.49 | 0.21 | 0.967 | Na 88% |
| 34 | 3.92 to 4.32 | 1.41 | 0.14 | 0.965 | Na 90% |
| 35 | 4.08 to 4.35 | 1.43 | 0.16 | 0.964 | Na 93% |
| 36 | 4.13 to 4.44 | 1.42 | 0.18 | 0.962 | Na 93% |
| 37 | 4.21 to 4.55 | 1.46 | 0.22 | 0.961 | Na 93% |
| 38 | 4.30 to 4.67 | 1.33 | 0.23 | 0.960 | Na 93% |
| 39 | 4.34 to 4.81 | 1.40 | 0.23 | 0.958 | Na 94% |
| 40 | 4.45 to 4.83 | 1.27 | 0.18 | 0.957 | Na 95% |
| 41 | 4.52 to 4.87 | 1.24 | 0.17 | 0.955 | Na 95% |
| 42 | 4.62 to 4.91 | 1.26 | 0.19 | 0.953 | Na 96% |
| 43 | 4.72 to 5.06 | 1.19 | 0.12 | 0.950 | Na 94% |
| 44 | 4.79 to 5.12 | 1.18 | 0.14 | 0.949 | Na 94% |
| 45 | 4.96 to 5.16 | 1.17 | 0.10 | 0.947 | Na 95% |
| 46 | 5.02 to 5.34 | 1.20 | 0.11 | 0.945 | Na 96% |
| 47 | 5.16 to 5.42 | 1.22 | 0.12 | 0.943 | Na 96% |
| 48 | 5.26 to 5.53 | 1.25 | 0.12 | 0.940 | Na 97% |
| 49 | 5.34 to 5.65 | 1.14 | 0.09 | 0.937 | Na 96% |
| 50 | 5.54 to 5.73 | 1.07 | 0.12 | 0.935 | Na 96% |
| 51 | 5.65 to 5.81 | 1.01 | 0.15 | 0.933 | Na 95% |
| 52 | 5.71 to 5.99 | 1.06 | 0.10 | 0.930 | Na 96% |
| 53 | 5.82 to 6.10 | 1.01 | 0.09 | 0.928 | Na 97% |
| 54 | 5.96 to 6.16 | 0.97 | 0.09 | 0.925 | Na 97% |
| 55 | 6.05 to 6.27 | 0.95 | 0.12 | 0.923 | Na 96% |
| 56 | 6.12 to 6.33 | 0.92 | 0.16 | 0.921 | Na 97% |
| 57 | 6.27 to 6.48 | 0.91 | 0.11 | 0.918 | Na 96% |
| 58 | 6.29 to 6.54 | 0.87 | 0.15 | 0.916 | Na 95% |
| 59 | 6.39 to 6.60 | 0.85 | 0.11 | 0.914 | Na 95% |
| 60 | 6.51 to 6.66 | 0.87 | 0.09 | 0.912 | Na 96% |
| 61 | 6.58 to 6.74 | 0.85 | 0.07 | 0.910 | Na 96% |
| 62 | 6.67 to 6.87 | 0.78 | 0.08 | 0.908 | Na 96% |
| 63 | 6.71 to 6.95 | 0.79 | 0.07 | 0.906 | Na 96% |
| 64 | 6.80 to 7.19 | 0.76 | 0.10 | 0.903 | Na 95% |
| 65 | 6.87 to 7.22 | 0.75 | 0.07 | 0.901 | Na 96% |
| 66 | 6.91 to 7.29 | 0.73 | 0.05 | 0.899 | Na 96% |
| 67 | 6.94 to 7.39 | 0.73 | 0.04 | 0.897 | Na 96% |
| 68 | 7.03 to 7.45 | 0.74 | 0.04 | 0.895 | Na 96% |
| 69 | 7.46 to 7.94 | 0.85 | 0.07 | 0.884 | Na 93% |
| 70 | 7.55 to 8.04 | 0.91 | 0.11 | 0.880 | Na 93% |
| 71 | 7.59 to 8.15 | 0.85 | 0.08 | 0.877 | Na 95% |
| 72 | 7.63 to 8.36 | 0.85 | 0.04 | 0.873 | Na 91% |
| 73 | 8.35 to 8.58 | 1.26 | 0.08 | 0.861 | O 78% |
| 74 | 8.56 to 9.00 | 1.39 | 0.09 | 0.850 | O 75% |
| 75 | 8.71 to 9.68 | 1.33 | 0.08 | 0.842 | O 78% |
| 76 | 9.33 to 10.08 | 1.12 | 0.05 | 0.823 | O 82% |
| 77 | 9.92 to 10.16 | 1.27 | 0.08 | 0.810 | O 79% |
| 78 | 9.97 to 10.33 | 1.16 | 0.06 | 0.806 | O 81% |
| 79 | 10.20 to 10.48 | 1.08 | 0.06 | 0.802 | O 80% |
| 80 | 10.25 to 10.74 | 1.10 | 0.06 | 0.797 | O 81% |
| 81 | 10.46 to 10.93 | 1.05 | 0.08 | 0.788 | O 84% |
| 82 | 10.58 to 11.37 | 1.06 | 0.05 | 0.783 | O 83% |
| 83 | 10.73 to 11.49 | 1.06 | 0.09 | 0.778 | O 86% |
| 84 | 11.06 to 11.84 | 0.90 | 0.07 | 0.765 | O 83% |

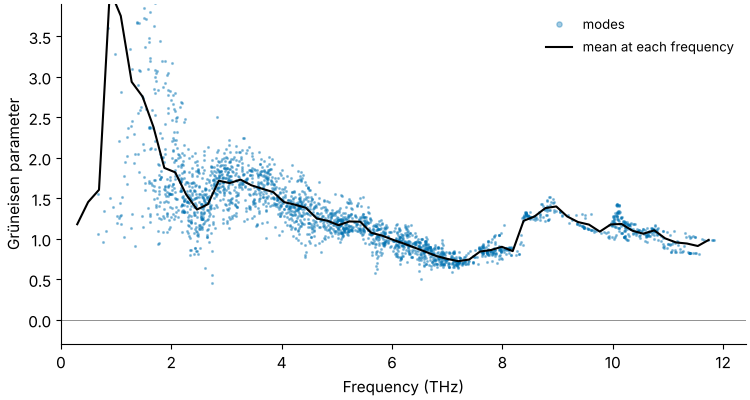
The volume Grüneisen parameters of 2,500 modes of S3 picked at random from the mesh, of which 17 lie outside the plot. A positive one softens as the crystal swells. Modes with a negative one hold 0.0% of the heat capacity at 300 K.

#### Expansion to first order

Warming at a fixed cell builds up a thermal pressure, positive in compression, whose slope with temperature is Σ c·γᵢ/V over the modes, where c is a mode's heat capacity. Letting the cell yield turns that into α = S·Σ c·γ/V. At 300 K, Cv = 2.7967 k per atom and V = 21.454 Å³ per atom, so Cv/V = 1.7998 MPa/K.

| Direction | γ, weighted by heat capacity | Thermal pressure's slope (MPa/K) | α (10⁻⁶/K) |
| --- | --- | --- | --- |
| xx | 1.442 | 2.595 | 31.78 |
| yy | 1.234 | 2.222 | 17.31 |
| zz | 1.437 | 2.586 | 47.15 |
| yz | 0.000 | 0.000 | 0.00 |
| xz | 0.058 | 0.104 | −10.09 |
| xy | 0.000 | 0.000 | 0.00 |

The first three add up to a volume coefficient of 96.2×10⁻⁶/K, and the shears are engineering strains. The tensor's principal values are 17.3, 30.3, 48.7×10⁻⁶/K. Zero-point motion alone swells the static cell by 1.07% in volume. The heat capacity at constant pressure adds T·V·α·C·α, which is 0.1127 k per atom at 300 K.

| T (K) | γ = αBV/Cv | α along a (10⁻⁶/K) | along b | along c | α volume | Volume over the static one (%) | Cp (J/(K mol of atoms)) |
| --- | --- | --- | --- | --- | --- | --- | --- |
| 30 | 2.240 | 6.74 | −1.06 | 17.36 | 21.45 | 1.086 | 3.202 |
| 40 | 2.007 | 10.40 | 0.24 | 23.47 | 32.22 | 1.113 | 5.375 |
| 50 | 1.856 | 13.52 | 1.95 | 28.07 | 41.59 | 1.150 | 7.511 |
| 75 | 1.642 | 19.28 | 6.13 | 35.63 | 59.28 | 1.278 | 12.144 |
| 100 | 1.536 | 23.09 | 9.36 | 40.06 | 70.96 | 1.442 | 15.586 |
| 125 | 1.479 | 25.70 | 11.69 | 42.82 | 78.79 | 1.629 | 18.041 |
| 150 | 1.445 | 27.53 | 13.36 | 44.62 | 84.15 | 1.833 | 19.796 |
| 200 | 1.409 | 29.78 | 15.45 | 46.70 | 90.64 | 2.272 | 22.028 |
| 250 | 1.391 | 31.03 | 16.61 | 47.78 | 94.16 | 2.735 | 23.337 |
| 300 | 1.381 | 31.78 | 17.31 | 48.41 | 96.24 | 3.211 | 24.191 |
| 350 | 1.375 | 32.26 | 17.76 | 48.80 | 97.56 | 3.696 | 24.799 |
| 400 | 1.371 | 32.58 | 18.06 | 49.06 | 98.44 | 4.186 | 25.266 |
| 450 | 1.368 | 32.81 | 18.27 | 49.24 | 99.06 | 4.680 | 25.647 |
| 500 | 1.367 | 32.97 | 18.42 | 49.37 | 99.51 | 5.177 | 25.972 |

Under 30 K the mesh is too coarse for the few modes that count. By 600 K the strain from warming has passed 1.7% in the mean or 3% in one direction, and a theory of first order gives no value.

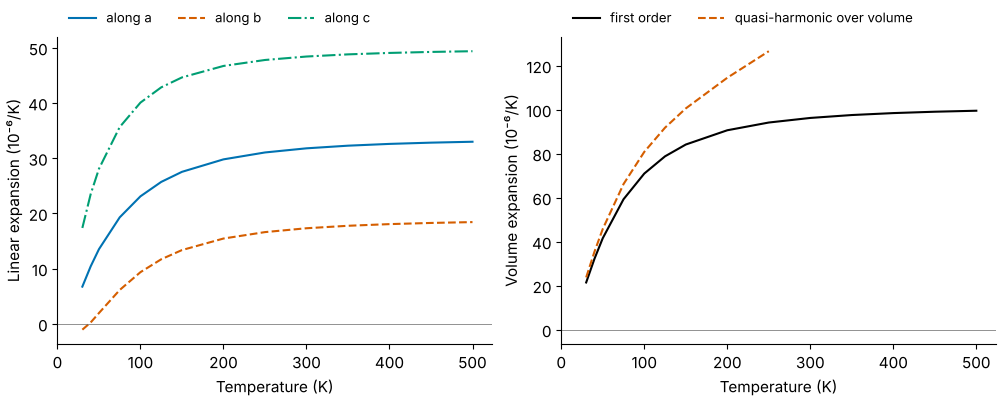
The coefficients of thermal expansion of S3, along the conventional cell's axes to first order (left) and of its volume (right). The first-order curves end before the strain from warming passes 1.7% in the mean or 3% in one direction. The quasi-harmonic curve ends where its least free energy leaves the volumes in the fit, or at 1,000 K.

#### The quasi-harmonic approximation over volume

At each of these volumes the cell's shape and the atoms were relaxed in the static potential, and the phonons were calculated again. Energies are in meV per atom, the static one being measured from the static minimum.

| Change (%) | Volume (Å³/atom) | Static energy | Static pressure (GPa) | Lowest mode (THz) | Mean (THz) | Phonons' free energy at 0 K | 300 K | 600 K | 900 K | In the fit |
| --- | --- | --- | --- | --- | --- | --- | --- | --- | --- | --- |
| −3.5 | 20.703 | 2.25 | 0.992 | 0.26 | 5.432 | 33.69 | −18.69 | −149.40 | −319.71 | yes |
| −2.0 | 21.025 | 0.72 | 0.544 | 0.25 | 5.341 | 33.13 | −20.26 | −152.41 | −324.18 | yes |
| −1.0 | 21.239 | 0.18 | 0.265 | 0.25 | 5.282 | 32.77 | −21.29 | −154.38 | −327.11 | yes |
| 0.0 | 21.454 | 0.00 | 0.000 | 0.25 | 5.226 | 32.42 | −22.33 | −156.37 | −330.07 | yes |
| 1.0 | 21.668 | 0.17 | −0.250 | 0.24 | 5.166 | 32.05 | −23.43 | −158.50 | −333.24 | yes |
| 2.0 | 21.883 | 0.66 | −0.484 | 0.23 | 5.104 | 31.66 | −24.64 | −160.83 | −336.71 | yes |
| 3.5 | 22.204 | 1.97 | −0.810 | 0.23 | 5.019 | 31.13 | −26.31 | −164.04 | −341.50 | yes |
| 5.0 | 22.526 | 3.90 | −1.109 | 0.21i | 4.936 | 30.62 | −27.92 | −167.11 | −346.03 | no |
| 7.0 | 22.955 | 7.37 | −1.475 | 0.47i | 4.835 | 30.00 | −29.86 | −170.79 | −351.46 | no |
| 9.5 | 23.492 | 13.01 | −1.886 | 0.65i | 4.712 | 29.24 | −32.06 | −174.83 | −357.31 | no |

Modes that are imaginary or under 0.1 THz are left out of the sums, and take their entropy with them. So the fit uses the longest run of volumes round the static one in which a real lowest mode keeps a third of its frequency, the share that is left out changes by under 0.05%, the cell relaxed, and the results lie on smooth curves.

The static energy is fitted by a third-order Birch–Murnaghan curve, which gives the calculated pressures within 0.01 GPa, and the phonons' free energy by a parabola, which misses it at 300 K by at most 0.055 meV per atom. Their sum F is least at the equilibrium volume. There B = V·∂²F/∂V², α = (∂s/∂V)/B with s the entropy, and Cp = Cv + T·V·B·α².

| T (K) | Volume (Å³/atom) | B (GPa) | α volume (10⁻⁶/K) | The same to first order | Cp (J/(K mol of atoms)) |
| --- | --- | --- | --- | --- | --- |
| 0 | 21.6890 | 24.4 | 0.0 | 0.0 | 0.000 |
| 50 | 21.7096 | 24.1 | 45.8 | 41.6 | 7.688 |
| 75 | 21.7404 | 23.8 | 66.2 | 59.3 | 12.349 |
| 100 | 21.7806 | 23.4 | 80.8 | 71.0 | 15.809 |
| 125 | 21.8279 | 22.9 | 91.8 | 78.8 | 18.284 |
| 150 | 21.8805 | 22.5 | 100.6 | 84.2 | 20.063 |
| 200 | 21.9987 | 21.5 | 114.5 | 90.6 | 22.375 |
| 250 | 22.1316 | 20.5 | 126.6 | 94.2 | 23.819 |

By 300 K the least free energy has left the volumes in the fit, and no value is given.

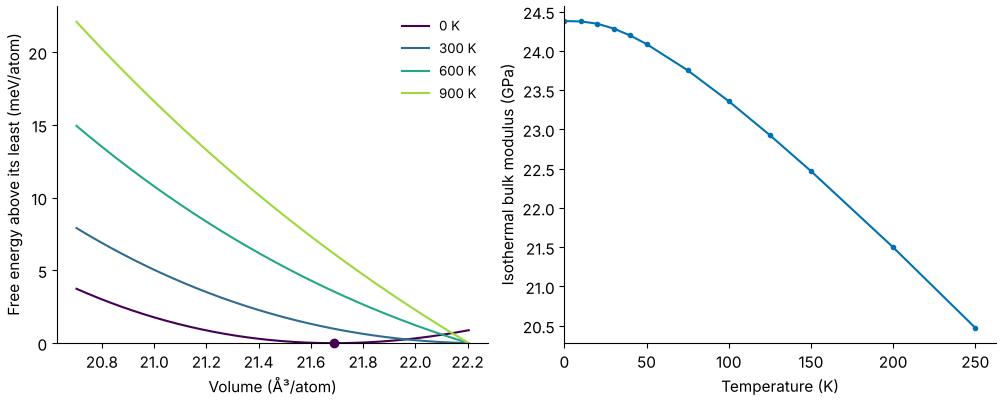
The fitted quasi-harmonic free energy of S3 against volume, each curve measured from its own lowest value, with a dot on each minimum that lies inside the range (left). The bulk modulus is the curvature at the minimum (right).

#### Error bars

The first-order calculation was repeated with a supercell of 168 atoms, a mesh of 8×8×4 and strains of ±1.0%. Its lowest mode is 0.37 THz. At 300 K the two runs give the following.

| Run | α along a (10⁻⁶/K) | along b | along c | α volume | γ = αBV/Cv | Static B (GPa) | Cp (J/(K mol of atoms)) | Entropy (J/(K mol of atoms)) |
| --- | --- | --- | --- | --- | --- | --- | --- | --- |
| Main | 31.78 | 17.31 | 48.41 | 96.24 | 1.38 | 25.83 | 24.19 | 33.91 |
| Repeated | 24.47 | 19.61 | 47.45 | 91.94 | 1.31 | 25.67 | 24.11 | 33.91 |

The route over volume ends at 250 K, so the two theories' difference there is carried to 300 K in proportion to the temperature.

The potential was tested against r²SCAN+rVV10 in a cell of 28 atoms of S3, at rest and with every atom moved at random by about 0.06 Å along each axis, one way and then the opposite way. The part of the forces that changes sign is harmonic, and the part that keeps its sign is anharmonic.

| Part | DFT's rms force (eV/Å) | The potential's over DFT's, by least squares | Rms miss |
| --- | --- | --- | --- |
| Harmonic | 0.2407 | 0.98 | 4% |
| Anharmonic | 0.0509 | 0.92 | 14% |

Scaling each set of constants to match DFT gives a further row. The expansion goes as the cubic constants over the square of the harmonic ones, γ as their plain ratio, B as the harmonic ones, and the entropy as −1.5R times their logarithm.

| Value | Source | Arithmetic | Change |
| --- | --- | --- | --- |
| Volume expansion, first order (10⁻⁶/K) | supercell, mesh and strain | 91.94 − 96.24 | −4.30 |
| Volume expansion, first order (10⁻⁶/K) | the two theories | (126.57 − 94.16) × 300/250 | 38.89 |
| Volume expansion, first order (10⁻⁶/K) | the potential against DFT | 96.24 × (0.98²/0.92 − 1) | 4.23 |
| Grüneisen parameter, αBV/Cv | supercell, mesh and strain | 1.31 − 1.38 | −0.07 |
| Grüneisen parameter, αBV/Cv | the two theories | 38.89 × 0.0144, which is BV/Cv in 10⁶ K | 0.56 |
| Grüneisen parameter, αBV/Cv | the potential against DFT | 1.38 × (0.98/0.92 − 1) | 0.09 |
| Cp (J/(K mol of atoms)) | supercell, mesh and strain | 24.11 − 24.19 | −0.08 |
| Cp (J/(K mol of atoms)) | the expansion's bar | 2 × 39.35/96.24 × 0.94, which is Cp − Cv | 0.77 |
| Vibrational entropy (J/(K mol of atoms)) | supercell, mesh and strain | 33.91 − 33.91 | 0.00 |
| Vibrational entropy (J/(K mol of atoms)) | the potential against DFT | 1.5R × ln 0.98 | −0.25 |
| Static bulk modulus (GPa) | supercell, mesh and strain | 25.67 − 25.83 | −0.16 |
| Static bulk modulus (GPa) | the potential against DFT | 25.83 × (1/0.98 − 1) | 0.53 |

A value's bar is the root of the sum of the squares of its changes, and at least one in the last place that is printed.

### The polymorph's values

| At 300 K | Value | Error bar | The bar covers |
| --- | --- | --- | --- |
| Volume expansion, first order (10⁻⁶/K) | 96.2 | ±39.4 | supercell, mesh and strain; the two theories; the potential against DFT |
| Grüneisen parameter, αBV/Cv | 1.38 | ±0.57 | supercell, mesh and strain; the two theories; the potential against DFT |
| Cp (J/(K mol of atoms)) | 24.19 | ±0.77 | supercell, mesh and strain; the expansion's bar |
| Vibrational entropy (J/(K mol of atoms)) | 33.91 | ±0.25 | supercell, mesh and strain; the potential against DFT |
| Static bulk modulus (GPa) | 25.8 | ±0.6 | supercell, mesh and strain; the potential against DFT |
| Cp (J/(g K)) | 0.670 | ±0.021 | supercell, mesh and strain; the expansion's bar |
| Debye temperature of the hot limit, from the mean square frequency (K) | 364 | not calculated | nothing |

The linear expansion of S3 at 300 K, to first order and in 10⁻⁶/K, is:

| Run | Along a | Along b | Along c | Least principal value | Middle | Greatest |
| --- | --- | --- | --- | --- | --- | --- |
| Main | 31.8 | 17.3 | 48.4 | 17.3 | 30.3 | 48.7 |
| Repeated with other settings | 24.5 | 19.6 | 47.4 | 19.6 | 24.4 | 47.9 |

As a test, six supercells were drawn from the harmonic phonons' own distribution of displacements, with zero-point motion. This is the rms force that the harmonic constants miss in them, as a share of the whole, at the first of 100, 300 and 600 K where it passes 40%. A large share need not shift an element's mean frequency much.

| T (K) | All atoms of S3 | O | Na | Sb |
| --- | --- | --- | --- | --- |
| 600 | 49% | 53% | 48% | 48% |

No bar covers anharmonicity beyond the quasi-harmonic level or the functional's error. The test against DFT enters only as overall ratios of the forces in a fixed cell, and strains nothing, so the potential's error can be far over these bars, most of all in the bulk modulus. In S3 49% of the rms force at 600 K isn't harmonic, so its values at that temperature and above are rough. No separate long-range electric term is added to the phonons, so the splitting of longitudinal from transverse optical modes is missing at Γ and rough near it. Values above room temperature assume that the phase survives.

## Thermal conductivity of the lattice of polymorph S3

The phonons here are calculated in the learned interatomic potential that was used for the structure search.

Phonons carry heat in two ways. Each mode travels as a particle until it is scattered, which gives κ = Σ c·v·v·τ/V from its heat capacity c, group velocity v and lifetime τ. Where branches lie closer together than their widths, heat also passes between them like a wave. That second part, the coherence, comes from the terms of the Green–Kubo formula that join two different branches at one wave vector, each weighted by a Lorentzian of their difference in frequency with the sum of their widths. It is negligible in simple crystals, but its share grows with temperature, and it can dominate in large or soft cells. Both need the modes' widths, and so the cubic part of the energy.

### Polymorph S3

The structure (28 atoms in the primitive cell) is at rest in the potential, and its harmonic constants come from a supercell of 252 atoms.

#### How anharmonic it is

Six supercells were drawn at each temperature from the harmonic phonons' own distribution of displacements, with zero-point motion and without modes under 0.3 THz. The measure is the rms of the force that the harmonic constants miss, over the rms of the whole force. Perturbation theory is taken here to be rough where that passes 0.4.

| T (K) | All atoms | O | Na | Sb |
| --- | --- | --- | --- | --- |
| 100 | 0.237 | 0.250 | 0.236 | 0.190 |
| 300 | 0.345 | 0.373 | 0.337 | 0.310 |
| 600 | 0.495 | 0.532 | 0.480 | 0.478 |

#### Third-order force constants

Each atom of the primitive cell was moved by ±0.03 Å along each axis, together with each atom within 5.87 Å of it, in a supercell of 112 atoms. That took 38,952 supercells. From the force F on a third atom, Φ = −[F(+,+) − F(+,−) − F(−,+) + F(−,−)]/(4h²), where h is the step. The constants were kept for the 21,718 ordered sets of three atoms, the first in the primitive cell, that all lie within that range of one another. They should not depend on the order of the three, and averaging over the orders changed them by 3.33%. They should also sum to zero over any one atom, since moving the whole crystal costs nothing. The cut-off breaks that rule slightly, and restoring it changed them by 1.63%.

#### Widths

A mode decays into two others, or merges with one, at a rate given by the golden rule, and its width is that rate over 2π. The sum runs over a mesh of 256 wave vectors, of which 82 are distinct, with tetrahedra for the conservation of energy. Natural isotopes add a width that doesn't depend on temperature. Widths here are full widths in THz, and a lifetime is τ = 1/(2π × width). These are the optical modes at Γ. The rule fails for a mode that is wider than its frequency, and overstates the isotopes' width in a flat branch. No separate long-range electric term is added to the phonons, so the splitting of longitudinal from transverse optical modes is missing at Γ and rough near it.

| Mode | THz | Width at 100 K | 300 K | 600 K | From isotopes | Lifetime at 300 K (ps) |
| --- | --- | --- | --- | --- | --- | --- |
| 4 | 1.19 | 0.0083 | 0.0293 | 0.0598 | 0.0000 | 5.42 |
| 5 | 1.29 | 0.0310 | 0.1107 | 0.2259 | 0.0000 | 1.44 |
| 6 | 1.49 | 0.0102 | 0.0378 | 0.0774 | 0.0001 | 4.21 |
| 7 | 1.50 | 0.0151 | 0.0549 | 0.1121 | 0.0000 | 2.90 |
| 8 | 1.69 | 0.0178 | 0.0626 | 0.1275 | 0.0001 | 2.54 |
| 9 | 1.71 | 0.0330 | 0.1223 | 0.2504 | 0.0000 | 1.30 |
| 10 | 1.72 | 0.0283 | 0.1021 | 0.2083 | 0.0000 | 1.56 |
| 11 | 1.81 | 0.0340 | 0.1233 | 0.2519 | 0.0000 | 1.29 |
| 12 | 2.04 | 0.0386 | 0.1402 | 0.2863 | 0.0000 | 1.14 |
| 13 | 2.08 | 0.0331 | 0.1133 | 0.2300 | 0.0001 | 1.40 |
| 14 | 2.28 | 0.0288 | 0.1123 | 0.2320 | 0.0001 | 1.42 |
| 15 | 2.40 | 0.0081 | 0.0302 | 0.0619 | 0.0003 | 5.21 |
| 16 | 2.51 | 0.0412 | 0.1364 | 0.2761 | 0.0004 | 1.16 |
| 17 | 2.55 | 0.0269 | 0.0969 | 0.1976 | 0.0001 | 1.64 |
| 18 | 2.66 | 0.0359 | 0.1220 | 0.2475 | 0.0003 | 1.30 |
| 19 | 2.67 | 0.0273 | 0.1012 | 0.2071 | 0.0001 | 1.57 |
| 20 | 2.69 | 0.0353 | 0.1494 | 0.3120 | 0.0001 | 1.06 |
| 21 | 2.73 | 0.0501 | 0.1612 | 0.3252 | 0.0003 | 0.985 |
| 22 | 2.80 | 0.0315 | 0.1241 | 0.2557 | 0.0001 | 1.28 |
| 23 | 2.81 | 0.0625 | 0.1997 | 0.4027 | 0.0001 | 0.797 |
| 24 | 2.88 | 0.1115 | 0.3501 | 0.7045 | 0.0001 | 0.454 |
| 25 | 2.99 | 0.0432 | 0.1869 | 0.3910 | 0.0001 | 0.851 |
| 26 | 3.07 | 0.0339 | 0.1150 | 0.2333 | 0.0001 | 1.38 |
| 27 | 3.33 | 0.1043 | 0.3401 | 0.6885 | 0.0001 | 0.468 |
| 28 | 3.49 | 0.0275 | 0.1097 | 0.2267 | 0.0000 | 1.45 |
| 29 | 3.55 | 0.0629 | 0.2453 | 0.5070 | 0.0000 | 0.649 |
| 30 | 3.60 | 0.0546 | 0.1941 | 0.3969 | 0.0000 | 0.820 |
| 31 | 3.60 | 0.0680 | 0.2876 | 0.5995 | 0.0000 | 0.553 |
| 32 | 3.74 | 0.0589 | 0.2357 | 0.4891 | 0.0000 | 0.675 |
| 33 | 3.92 | 0.0656 | 0.2821 | 0.5909 | 0.0001 | 0.564 |
| 34 | 4.08 | 0.0642 | 0.2193 | 0.4464 | 0.0000 | 0.726 |
| 35 | 4.13 | 0.1024 | 0.4145 | 0.8604 | 0.0000 | 0.384 |
| 36 | 4.15 | 0.0701 | 0.3066 | 0.6420 | 0.0000 | 0.519 |
| 37 | 4.29 | 0.1210 | 0.3958 | 0.8012 | 0.0000 | 0.402 |
| 38 | 4.30 | 0.0888 | 0.3445 | 0.7120 | 0.0000 | 0.462 |
| 39 | 4.40 | 0.1081 | 0.3668 | 0.7461 | 0.0000 | 0.434 |
| 40 | 4.48 | 0.0946 | 0.3201 | 0.6510 | 0.0000 | 0.497 |
| 41 | 4.60 | 0.0786 | 0.3120 | 0.6471 | 0.0000 | 0.510 |
| 42 | 4.70 | 0.0878 | 0.2943 | 0.5985 | 0.0000 | 0.541 |
| 43 | 4.98 | 0.0558 | 0.2020 | 0.4154 | 0.0000 | 0.788 |
| 44 | 5.01 | 0.0644 | 0.1934 | 0.3881 | 0.0000 | 0.823 |
| 45 | 5.17 | 0.0775 | 0.2554 | 0.5189 | 0.0000 | 0.623 |
| 46 | 5.23 | 0.0780 | 0.2643 | 0.5390 | 0.0000 | 0.602 |
| 47 | 5.28 | 0.0891 | 0.2698 | 0.5422 | 0.0000 | 0.590 |
| 48 | 5.44 | 0.1002 | 0.3196 | 0.6467 | 0.0000 | 0.498 |
| 49 | 5.50 | 0.0646 | 0.2186 | 0.4457 | 0.0000 | 0.728 |
| 50 | 5.56 | 0.0880 | 0.2472 | 0.4917 | 0.0000 | 0.644 |
| 51 | 5.74 | 0.0964 | 0.3349 | 0.6851 | 0.0000 | 0.475 |
| 52 | 5.81 | 0.0671 | 0.2271 | 0.4634 | 0.0000 | 0.701 |
| 53 | 5.95 | 0.0872 | 0.2884 | 0.5866 | 0.0000 | 0.552 |
| 54 | 6.05 | 0.1100 | 0.3418 | 0.6903 | 0.0000 | 0.466 |
| 55 | 6.10 | 0.1069 | 0.3187 | 0.6401 | 0.0000 | 0.499 |
| 56 | 6.14 | 0.0705 | 0.2091 | 0.4196 | 0.0000 | 0.761 |
| 57 | 6.42 | 0.1065 | 0.2923 | 0.5805 | 0.0000 | 0.544 |
| 58 | 6.50 | 0.0483 | 0.1472 | 0.2965 | 0.0000 | 1.08 |
| 59 | 6.52 | 0.0844 | 0.2320 | 0.4605 | 0.0000 | 0.686 |
| 60 | 6.64 | 0.0766 | 0.2083 | 0.4130 | 0.0000 | 0.764 |
| 61 | 6.66 | 0.0582 | 0.1690 | 0.3384 | 0.0000 | 0.942 |
| 62 | 6.74 | 0.0748 | 0.2065 | 0.4104 | 0.0000 | 0.771 |
| 63 | 6.94 | 0.0897 | 0.2448 | 0.4860 | 0.0000 | 0.650 |
| 64 | 7.13 | 0.0764 | 0.2074 | 0.4113 | 0.0000 | 0.767 |
| 65 | 7.19 | 0.0448 | 0.1312 | 0.2629 | 0.0000 | 1.21 |
| 66 | 7.30 | 0.0750 | 0.2116 | 0.4222 | 0.0000 | 0.752 |
| 67 | 7.33 | 0.1229 | 0.3163 | 0.6226 | 0.0000 | 0.503 |
| 68 | 7.39 | 0.0915 | 0.2582 | 0.5152 | 0.0000 | 0.616 |
| 69 | 7.93 | 0.1199 | 0.3197 | 0.6329 | 0.0000 | 0.498 |
| 70 | 8.05 | 0.1529 | 0.4142 | 0.8218 | 0.0000 | 0.384 |
| 71 | 8.15 | 0.1572 | 0.3949 | 0.7750 | 0.0000 | 0.403 |
| 72 | 8.36 | 0.2743 | 0.7443 | 1.4775 | 0.0006 | 0.214 |
| 73 | 8.40 | 0.2040 | 0.5023 | 0.9830 | 0.0000 | 0.317 |
| 74 | 8.76 | 0.4122 | 1.0056 | 1.9660 | 0.0024 | 0.158 |
| 75 | 8.83 | 0.4036 | 0.9933 | 1.9442 | 0.0028 | 0.160 |
| 76 | 9.32 | 0.4687 | 1.0903 | 2.1169 | 0.0002 | 0.146 |
| 77 | 10.06 | 0.2364 | 0.5566 | 1.0818 | 0.0071 | 0.282 |
| 78 | 10.13 | 0.1504 | 0.3518 | 0.6831 | 0.0005 | 0.452 |
| 79 | 10.37 | 0.2301 | 0.5151 | 0.9937 | 0.0033 | 0.307 |
| 80 | 10.45 | 0.2975 | 0.6611 | 1.2740 | 0.0013 | 0.240 |
| 81 | 10.59 | 0.1543 | 0.3543 | 0.6860 | 0.0030 | 0.445 |
| 82 | 10.69 | 0.2775 | 0.6401 | 1.2389 | 0.0037 | 0.247 |
| 83 | 10.99 | 0.1215 | 0.2693 | 0.5184 | 0.0028 | 0.585 |
| 84 | 11.37 | 0.2400 | 0.5403 | 1.0418 | 0.0014 | 0.294 |

Over the whole mesh at 300 K, with the branches numbered by frequency and the means weighted by heat capacity:

| Branch | Mean THz | Heat capacity (kJ/(m³ K)) | Mean speed (km/s) | Mean width (THz) | Particle conductivity (mW/(m K)) |
| --- | --- | --- | --- | --- | --- |
| 1 | 1.20 | 22.8 | 1.297 | 0.0826 | 84.6 |
| 2 | 1.31 | 22.8 | 1.394 | 0.0761 | 133.3 |
| 3 | 1.46 | 22.8 | 1.251 | 0.0783 | 129.6 |
| 4 | 1.59 | 22.9 | 1.020 | 0.0772 | 35.1 |
| 5 | 1.73 | 22.8 | 1.004 | 0.0670 | 33.9 |
| 6 | 1.84 | 22.8 | 0.838 | 0.0672 | 21.8 |
| 7 | 1.93 | 22.8 | 0.903 | 0.0780 | 21.3 |
| 8 | 2.02 | 22.8 | 0.757 | 0.0825 | 13.8 |
| 9 | 2.08 | 22.8 | 0.667 | 0.0813 | 10.4 |
| 10 | 2.16 | 22.8 | 0.746 | 0.0828 | 15.5 |
| 11 | 2.23 | 22.7 | 0.682 | 0.0919 | 7.7 |
| 12 | 2.30 | 22.7 | 0.662 | 0.0886 | 10.9 |
| 13 | 2.37 | 22.7 | 0.670 | 0.0850 | 9.9 |
| 14 | 2.43 | 22.7 | 0.595 | 0.0858 | 9.1 |
| 15 | 2.50 | 22.7 | 0.540 | 0.0908 | 5.7 |
| 16 | 2.58 | 22.7 | 0.535 | 0.1000 | 5.1 |
| 17 | 2.66 | 22.6 | 0.519 | 0.1049 | 4.7 |
| 18 | 2.74 | 22.6 | 0.650 | 0.1137 | 6.4 |
| 19 | 2.82 | 22.6 | 0.627 | 0.1229 | 5.2 |
| 20 | 2.89 | 22.6 | 0.620 | 0.1330 | 4.8 |
| 21 | 2.96 | 22.6 | 0.689 | 0.1405 | 5.3 |
| 22 | 3.02 | 22.5 | 0.570 | 0.1416 | 3.4 |
| 23 | 3.10 | 22.5 | 0.659 | 0.1476 | 4.5 |
| 24 | 3.16 | 22.5 | 0.616 | 0.1578 | 3.8 |
| 25 | 3.23 | 22.5 | 0.730 | 0.1592 | 5.1 |
| 26 | 3.34 | 22.4 | 0.668 | 0.1708 | 4.2 |
| 27 | 3.43 | 22.4 | 0.544 | 0.1784 | 2.6 |
| 28 | 3.53 | 22.4 | 0.534 | 0.1923 | 2.6 |
| 29 | 3.61 | 22.4 | 0.583 | 0.2002 | 2.6 |
| 30 | 3.69 | 22.3 | 0.557 | 0.2223 | 2.4 |
| 31 | 3.77 | 22.3 | 0.555 | 0.2285 | 2.2 |
| 32 | 3.87 | 22.3 | 0.577 | 0.2306 | 2.1 |
| 33 | 3.98 | 22.2 | 0.529 | 0.2357 | 2.0 |
| 34 | 4.07 | 22.2 | 0.575 | 0.2480 | 2.3 |
| 35 | 4.18 | 22.1 | 0.419 | 0.2993 | 1.0 |
| 36 | 4.26 | 22.1 | 0.465 | 0.3072 | 1.2 |
| 37 | 4.32 | 22.1 | 0.516 | 0.3024 | 1.5 |
| 38 | 4.41 | 22.1 | 0.546 | 0.2971 | 1.8 |
| 39 | 4.47 | 22.0 | 0.609 | 0.2911 | 2.0 |
| 40 | 4.58 | 22.0 | 0.602 | 0.2736 | 2.0 |
| 41 | 4.67 | 21.9 | 0.527 | 0.2881 | 1.3 |
| 42 | 4.78 | 21.9 | 0.592 | 0.2801 | 1.9 |
| 43 | 4.90 | 21.8 | 0.538 | 0.2686 | 1.7 |
| 44 | 4.98 | 21.8 | 0.547 | 0.2860 | 1.5 |
| 45 | 5.08 | 21.8 | 0.433 | 0.2920 | 0.9 |
| 46 | 5.18 | 21.7 | 0.526 | 0.2993 | 1.3 |
| 47 | 5.27 | 21.7 | 0.519 | 0.2923 | 1.4 |
| 48 | 5.40 | 21.6 | 0.465 | 0.3196 | 1.0 |
| 49 | 5.52 | 21.5 | 0.448 | 0.2862 | 1.0 |
| 50 | 5.63 | 21.5 | 0.382 | 0.2945 | 0.7 |
| 51 | 5.74 | 21.4 | 0.368 | 0.2969 | 0.7 |
| 52 | 5.84 | 21.4 | 0.373 | 0.3163 | 0.6 |
| 53 | 5.94 | 21.3 | 0.417 | 0.3315 | 0.7 |
| 54 | 6.08 | 21.3 | 0.379 | 0.3304 | 0.7 |
| 55 | 6.16 | 21.2 | 0.365 | 0.3083 | 0.6 |
| 56 | 6.25 | 21.2 | 0.392 | 0.3110 | 0.7 |
| 57 | 6.36 | 21.1 | 0.383 | 0.2943 | 0.7 |
| 58 | 6.44 | 21.1 | 0.442 | 0.2646 | 1.0 |
| 59 | 6.52 | 21.0 | 0.347 | 0.2550 | 0.7 |
| 60 | 6.59 | 21.0 | 0.415 | 0.2630 | 0.9 |
| 61 | 6.67 | 20.9 | 0.375 | 0.2400 | 0.8 |
| 62 | 6.75 | 20.9 | 0.401 | 0.2365 | 1.0 |
| 63 | 6.84 | 20.8 | 0.404 | 0.2473 | 0.9 |
| 64 | 6.95 | 20.8 | 0.481 | 0.2456 | 1.4 |
| 65 | 7.03 | 20.7 | 0.416 | 0.2328 | 1.1 |
| 66 | 7.10 | 20.7 | 0.405 | 0.2297 | 1.0 |
| 67 | 7.17 | 20.6 | 0.476 | 0.2269 | 1.4 |
| 68 | 7.24 | 20.6 | 0.472 | 0.2149 | 1.6 |
| 69 | 7.65 | 20.3 | 0.508 | 0.3187 | 1.2 |
| 70 | 7.79 | 20.2 | 0.495 | 0.3553 | 0.9 |
| 71 | 7.88 | 20.2 | 0.581 | 0.3847 | 1.1 |
| 72 | 8.02 | 20.1 | 0.737 | 0.4784 | 1.5 |
| 73 | 8.44 | 19.8 | 0.327 | 0.9191 | 0.2 |
| 74 | 8.79 | 19.5 | 0.525 | 1.2040 | 0.3 |
| 75 | 9.06 | 19.3 | 1.083 | 1.1213 | 1.6 |
| 76 | 9.64 | 18.9 | 0.755 | 1.0363 | 0.8 |
| 77 | 10.04 | 18.6 | 0.241 | 0.6184 | 0.1 |
| 78 | 10.15 | 18.5 | 0.398 | 0.4934 | 0.4 |
| 79 | 10.29 | 18.4 | 0.389 | 0.5005 | 0.5 |
| 80 | 10.43 | 18.3 | 0.561 | 0.4450 | 0.9 |
| 81 | 10.69 | 18.1 | 0.676 | 0.4559 | 1.3 |
| 82 | 10.84 | 18.0 | 0.874 | 0.5424 | 1.8 |
| 83 | 10.98 | 17.9 | 0.846 | 0.6055 | 1.7 |
| 84 | 11.35 | 17.6 | 0.943 | 0.4392 | 2.2 |

The heat capacity comes to 1.80 MJ/(m³ K), and the last column to 0.669 W/(m K). The mean mode moves at 0.59 km/s and has a width of 0.27 THz, against a mean spacing between branches of 11.84/84 = 0.14 THz. Weighted by the particle conductivity, the median speed is 2.01 km/s, the median lifetime 3.8 ps and the median mean free path 7.8 nm.

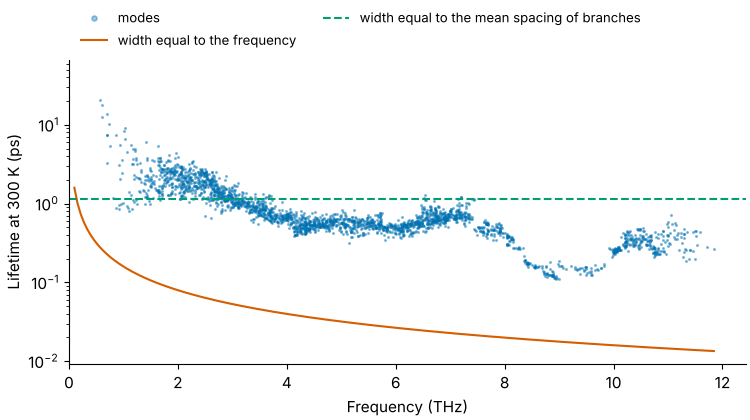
The lifetimes at 300 K of 2,500 modes of S3, picked at random from the mesh's distinct wave vectors. Modes below the dashed line overlap their neighbours, as do some above it where branches crowd. Below the solid line a mode would hardly oscillate, and none of those drawn lies there.

#### The conductivity

Conductivities are in W/(m K). x, y and z are the Cartesian axes in which the conventional cell's unit vectors are a = (1.000, 0.000, 0.000), b = (0.000, 1.000, 0.000), c = (−0.173, 0.000, 0.985).

| T (K) | xx | yy | zz | yz | xz | xy | Mean as particles | Mean between branches | Mean in total | Width ÷ frequency, capped at 100%, mean by heat capacity |
| --- | --- | --- | --- | --- | --- | --- | --- | --- | --- | --- |
| 50 | 4.791 | 8.646 | 3.764 | 0.000 | 1.535 | 0.000 | 5.655 | 0.078 | 5.733 | 0.5% |
| 100 | 1.957 | 3.602 | 1.735 | 0.000 | 0.550 | 0.000 | 2.219 | 0.212 | 2.431 | 1.5% |
| 150 | 1.348 | 2.428 | 1.244 | 0.000 | 0.346 | 0.000 | 1.392 | 0.281 | 1.673 | 2.5% |
| 200 | 1.088 | 1.905 | 1.020 | 0.000 | 0.261 | 0.000 | 1.020 | 0.317 | 1.338 | 3.4% |
| 300 | 0.848 | 1.405 | 0.802 | 0.000 | 0.185 | 0.000 | 0.669 | 0.349 | 1.018 | 5.2% |
| 400 | 0.732 | 1.156 | 0.692 | 0.000 | 0.150 | 0.000 | 0.499 | 0.361 | 0.860 | 7.0% |
| 500 | 0.662 | 1.004 | 0.625 | 0.000 | 0.128 | 0.000 | 0.399 | 0.365 | 0.764 | 8.8% |
| 600 | 0.614 | 0.900 | 0.579 | 0.000 | 0.114 | 0.000 | 0.332 | 0.366 | 0.698 | 10.6% |
| 750 | 0.564 | 0.794 | 0.531 | 0.000 | 0.099 | 0.000 | 0.265 | 0.365 | 0.630 | 13.2% |
| 900 | 0.530 | 0.720 | 0.497 | 0.000 | 0.088 | 0.000 | 0.221 | 0.361 | 0.582 | 15.9% |

At 300 K the principal values are 0.638, 1.01 and 1.40, and the terms between branches give 34% of the mean. From 300 to 600 K the mean goes as T to the power −0.55, where particles with a classical heat capacity would give −1. The value at 50 K hangs on few modes, and is the least sure.

With the heat capacity C, the mean conductivity gives the diffusivity κ/C, which sets how fast a change of temperature spreads, and the effusivity √(κC), which sets how much heat a surface takes up.

| T (K) | κ (W/(m K)) | C (MJ/(m³ K)) | Diffusivity (mm²/s) | Effusivity (W √s/(m² K)) |
| --- | --- | --- | --- | --- |
| 100 | 2.43 | 1.19 | 2.04 | 1700 |
| 300 | 1.02 | 1.80 | 0.566 | 1350 |
| 600 | 0.698 | 1.90 | 0.368 | 1150 |

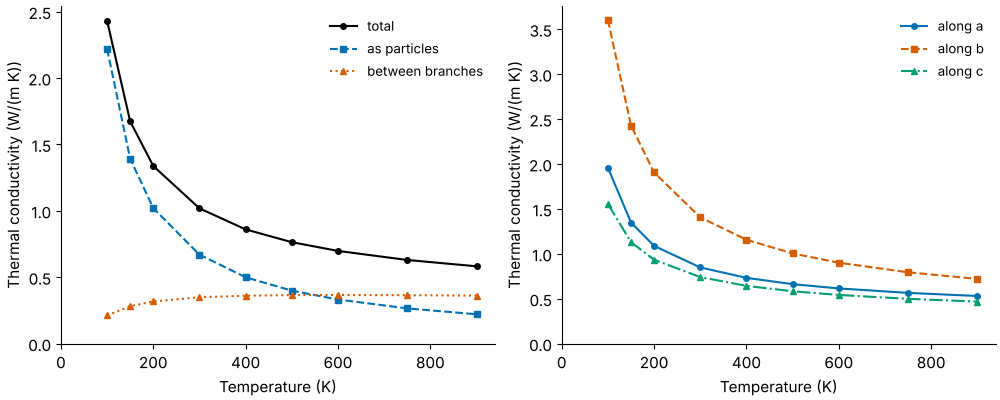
The lattice's thermal conductivity of S3, from the first run (on a mesh, with Lorentzian lines), as the mean over directions with its two parts (left), and in total along the conventional cell's axes (right).

#### Which phonons carry it

| Frequency (THz) | Particle conductivity at 300 K (mW/(m K)) |
| --- | --- |
| 0.00 to 0.59 | 53.0 |
| 0.59 to 1.18 | 228.0 |
| 1.18 to 1.78 | 143.3 |
| 1.78 to 2.37 | 103.9 |
| 2.37 to 2.96 | 41.5 |
| 2.96 to 3.55 | 30.0 |
| 3.55 to 4.15 | 13.5 |
| 4.15 to 4.74 | 11.7 |
| 4.74 to 5.33 | 8.2 |
| 5.33 to 5.92 | 4.4 |
| 5.92 to 6.51 | 4.6 |
| 6.51 to 7.11 | 7.2 |
| 7.11 to 7.70 | 4.6 |
| 7.70 to 8.29 | 3.4 |
| 8.29 to 8.88 | 0.7 |
| 8.88 to 9.47 | 1.4 |
| 9.47 to 10.07 | 0.9 |
| 10.07 to 10.66 | 2.3 |
| 10.66 to 11.25 | 4.3 |
| 11.25 to 11.84 | 2.2 |

| Mean free path up to (nm) | Share of the particle conductivity |
| --- | --- |
| 0.24 | 1.5% |
| 0.48 | 7.1% |
| 0.96 | 14.3% |
| 1.9 | 25.7% |
| 3.9 | 36.8% |
| 7.7 | 49.1% |
| 15 | 63.7% |
| 31 | 78.4% |
| 62 | 87.5% |

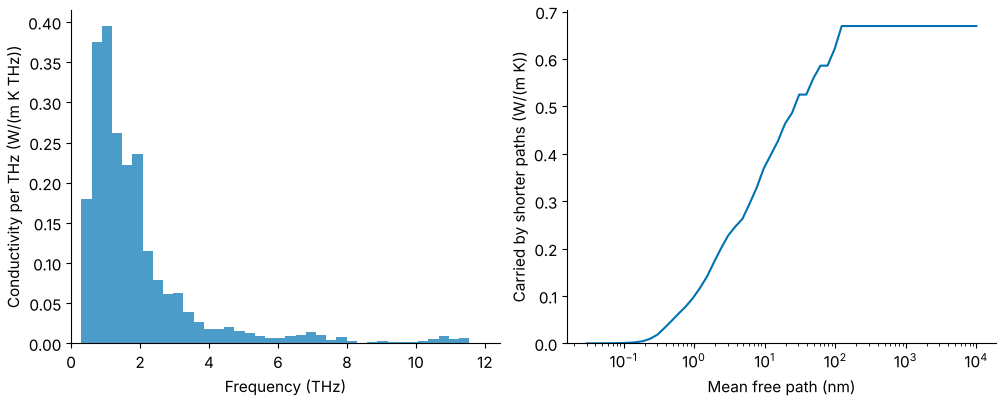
Which phonons of S3 carry the particle part of the conductivity at 300 K, by frequency (left) and accumulated over mean free path (right). Half of it comes from under 1.4 THz, and half from paths shorter than 7.8 nm.

Walls a distance L apart add a rate of about v/L to each mode. This is the mean conductivity with them, taking the terms between branches as unchanged, beside that of an isotopically pure crystal.

| T (K) | Large crystal | L = 10 nm | L = 30 nm | L = 100 nm | L = 1,000 nm | No isotopes |
| --- | --- | --- | --- | --- | --- | --- |
| 100 | 2.43 | 0.909 | 1.28 | 1.71 | 2.26 | 2.44 |
| 300 | 1.02 | 0.715 | 0.825 | 0.921 | 1.00 | 1.02 |
| 600 | 0.698 | 0.585 | 0.633 | 0.669 | 0.694 | 0.698 |

#### Convergence

At 300 K, as means over directions in W/(m K):

| Run | Wave vectors | Range of the constants (Å) | As particles | Between branches | Total |
| --- | --- | --- | --- | --- | --- |
| Main | 256 | 5.87 | 0.669 | 0.349 | 1.018 |
| Coarser mesh | 84 | 5.87 | 0.555 | 0.351 | 0.907 |
| Coarser mesh and shorter range | 84 | 4.79 | 0.572 | 0.351 | 0.923 |

The bar below also uses the test against r²SCAN+rVV10 that was made for the thermal expansion, in which the potential's harmonic forces were 0.98 times DFT's, and its anharmonic ones 0.92 times.

The runs' differences give an error bar on the mean at 300 K. Where the finer mesh gives more, what a mesh misses is taken to go as its spacing. The particle part goes as the harmonic constants to the power 3.5, over the square of the cubic ones, and the coherence roughly as the root of the harmonic ones. Scaling each set to match DFT's forces gives the last two rows.

| Source | Arithmetic | Change (W/(m K)) |
| --- | --- | --- |
| Mesh, carried on to an endless one | (1.018 − 0.907)/(∛(256/84) − 1) | 0.247 |
| Range of the constants | 0.923 − 0.907 | 0.016 |
| The potential against DFT, in the particle part | 0.669 × (0.92²/0.98^3.5 − 1) | −0.061 |
| The potential against DFT, in the coherence | 0.349 × (1/√0.98 − 1) | 0.004 |

The root of the sum of their squares is 0.255 W/(m K).

A finite mesh misses the longest sound waves, and relaxation times treat collisions that keep the crystal momentum as if they resisted the flow. Both tend to make the value too low, and leaving out four-phonon scattering and defects makes it too high.

### The polymorph's values

At 300 K the mean is 1.0 ± 0.3 W/(m K). That bar is the mean's alone, and covers the mesh and the range of the third-order constants, and the potential's difference from DFT. It doesn't cover the harmonic supercell's size, four-phonon scattering, the shift of frequencies with temperature or defects, which may matter more.

At 300 K S3 conducts 0.848, 1.40 and 0.740 W/(m K) along its conventional axes a, b and c. Half of its particle part comes from mean free paths under 7.8 nm, and grains of 30 nm would bring the mean down to 0.825 W/(m K).

In S3 a coarser mesh changes the value at 300 K by −11%, so it isn't converged to better than that. In S3 49% of the rms force at 600 K isn't harmonic, so its values at that temperature and above are rough. No separate long-range electric term is added to the phonons, so the splitting of longitudinal from transverse optical modes is missing at Γ and rough near it. The values are for a perfect crystal, and assume that the phase survives at each temperature.



## Inelastic neutron scattering of polymorph S3

The phonons here are calculated in the learned interatomic potential that was used for the structure search.

A neutron that creates a phonon loses that phonon's energy, so the scattering at each momentum transfer Q maps the spectrum. For one mode of angular frequency ω and eigenvector e, the strength is |Σ b·exp(−Q·U·Q/2)·(Q·e)/√m|²·(n + 1)·ħ/(2ω). Σ runs over the primitive cell's N atoms, b is the natural element's coherent scattering length in pymatgen's table, U the atom's mean square displacement, m its mass and n the mode's occupation. The dynamical matrix is taken at Q with the atoms' positions in its phases, so e already holds the phase factor through which the atoms interfere. S(Q, E) is the sum of the strengths in an energy bin, averaged over the directions of Q, and divided by N and by the bin's width. Modes under 0.1 THz are left out.

### Polymorph S3

The phonons are the learned potential's, from a supercell of 252 atoms. In each of 40 shells of Q, 0.25 1/Å thick, 100 vectors were drawn at random. The table gives S(Q, E) in thousandths of fm² per meV and atom, averaged over ranges of Q in 1/Å. Empty rows are skipped. Below the optical modes the scattering comes from few of the vectors, and is the least sure. Warming fills the low modes, but its thermal factor also weakens every one-phonon line, so the warm spectrum can lie under the cold one at high energies.

| Energy (meV) | 20 K, Q 0 to 2 | 20 K, Q 2 to 4 | 20 K, Q 4 to 6 | 20 K, Q 6 to 8 | 20 K, Q 8 to 10 | 300 K, Q 2 to 10 |
| --- | --- | --- | --- | --- | --- | --- |
| 0.0 to 1.3 | 0.0 | 1.0 | 0.1 | 2.0 | 0.2 | 5.9 |
| 1.3 to 2.5 | 0.3 | 5.4 | 13.1 | 13.4 | 22.2 | 69.2 |
| 2.5 to 3.8 | 0.6 | 8.0 | 19.6 | 37.0 | 82.8 | 130.4 |
| 3.8 to 5.1 | 0.9 | 18.5 | 42.7 | 73.3 | 90.5 | 151.5 |
| 5.1 to 6.4 | 1.9 | 22.2 | 65.4 | 108.1 | 154.2 | 183.9 |
| 6.4 to 7.6 | 2.2 | 30.5 | 82.3 | 129.7 | 201.3 | 201.8 |
| 7.6 to 8.9 | 3.1 | 35.4 | 87.2 | 151.5 | 214.0 | 193.0 |
| 8.9 to 10.2 | 2.8 | 35.0 | 87.9 | 151.7 | 209.0 | 176.2 |
| 10.2 to 11.5 | 3.6 | 33.4 | 85.1 | 150.2 | 212.3 | 158.9 |
| 11.5 to 12.7 | 2.7 | 31.7 | 70.4 | 125.6 | 165.0 | 118.6 |
| 12.7 to 14.0 | 2.4 | 26.6 | 63.3 | 103.4 | 160.9 | 98.6 |
| 14.0 to 15.3 | 2.8 | 28.1 | 66.9 | 120.7 | 166.2 | 100.7 |
| 15.3 to 16.5 | 2.3 | 21.2 | 47.5 | 90.7 | 122.5 | 69.3 |
| 16.5 to 17.8 | 2.4 | 21.8 | 53.4 | 97.6 | 134.6 | 68.9 |
| 17.8 to 19.1 | 2.3 | 20.8 | 49.0 | 87.1 | 118.0 | 60.9 |
| 19.1 to 20.4 | 2.0 | 17.1 | 39.5 | 67.1 | 94.1 | 46.1 |
| 20.4 to 21.6 | 2.6 | 17.1 | 38.8 | 69.2 | 102.6 | 45.1 |
| 21.6 to 22.9 | 1.6 | 12.8 | 30.6 | 48.8 | 72.0 | 32.1 |
| 22.9 to 24.2 | 2.1 | 14.6 | 34.8 | 56.3 | 84.5 | 36.7 |
| 24.2 to 25.5 | 2.0 | 12.4 | 29.0 | 51.6 | 76.7 | 31.3 |
| 25.5 to 26.7 | 2.2 | 13.8 | 34.0 | 52.4 | 83.3 | 33.5 |
| 26.7 to 28.0 | 2.6 | 19.3 | 41.8 | 65.2 | 100.9 | 41.4 |
| 28.0 to 29.3 | 2.2 | 14.5 | 29.4 | 53.3 | 77.3 | 30.9 |
| 29.3 to 30.5 | 1.5 | 10.8 | 22.9 | 40.2 | 61.0 | 24.2 |
| 30.5 to 31.8 | 1.0 | 4.7 | 11.5 | 19.5 | 28.7 | 11.7 |
| 31.8 to 33.1 | 1.6 | 7.2 | 16.2 | 29.7 | 40.3 | 16.7 |
| 33.1 to 34.4 | 0.7 | 3.3 | 7.2 | 13.0 | 17.0 | 7.3 |
| 34.4 to 35.6 | 1.8 | 9.8 | 26.3 | 47.9 | 63.5 | 30.5 |
| 35.6 to 36.9 | 1.6 | 9.0 | 24.5 | 46.2 | 68.8 | 30.1 |
| 36.9 to 38.2 | 0.5 | 2.8 | 8.2 | 15.3 | 24.0 | 10.1 |
| 38.2 to 39.5 | 0.8 | 4.5 | 12.2 | 20.8 | 36.0 | 14.6 |
| 39.5 to 40.7 | 0.7 | 3.4 | 10.3 | 18.3 | 26.2 | 11.5 |
| 40.7 to 42.0 | 2.6 | 11.3 | 34.6 | 59.2 | 77.0 | 36.5 |
| 42.0 to 43.3 | 3.0 | 14.0 | 41.1 | 71.7 | 95.8 | 43.7 |
| 43.3 to 44.5 | 2.4 | 12.1 | 31.6 | 58.3 | 75.7 | 35.1 |
| 44.5 to 45.8 | 1.6 | 8.3 | 24.1 | 39.3 | 53.8 | 24.6 |
| 45.8 to 47.1 | 1.4 | 6.3 | 20.2 | 32.4 | 42.5 | 19.6 |
| 47.1 to 48.4 | 0.4 | 2.0 | 6.2 | 10.0 | 14.3 | 6.1 |
| 48.4 to 49.6 | 0.0 | 0.3 | 0.6 | 1.9 | 2.8 | 1.1 |

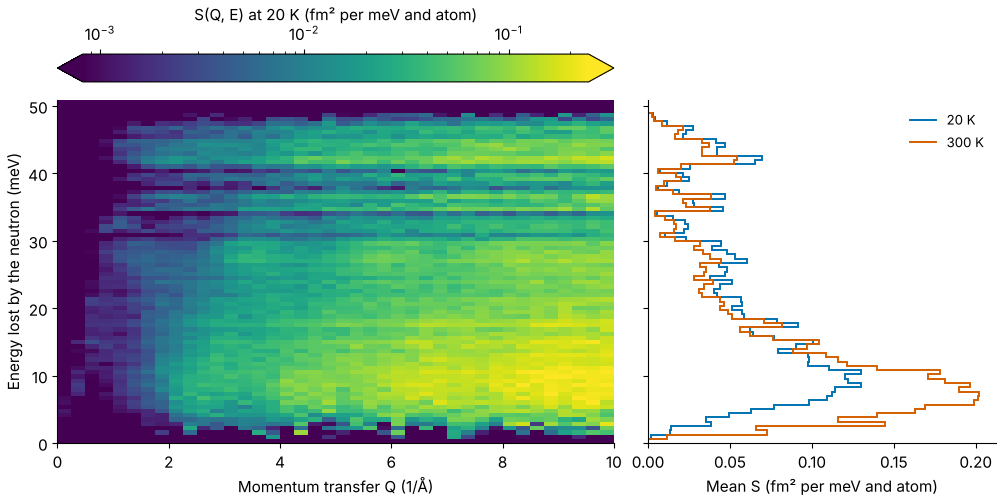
The coherent one-phonon scattering by a powder of S3 at 20 K (left, on a logarithmic scale), and its mean over Q from 2 to 10 1/Å at two temperatures (right). The speckle comes from sampling 100 vectors in each shell of Q.

These are the peaks of the mean spectrum at 20 K. A peak is a bin, 0.64 meV wide, that stands over three combined standard errors above the dip between it and any higher one. The search starts after the first bin that lies wholly above 0.1 THz, and at most the ten highest are listed.

| Energy (meV) | THz | S (fm² per meV and atom) | Standard error of S over ten batches of directions |
| --- | --- | --- | --- |
| 10.5 | 2.54 | 0.1302 | ±0.0029 |
| 15.0 | 3.62 | 0.1006 | ±0.0021 |
| 17.5 | 4.23 | 0.0917 | ±0.0019 |
| 23.9 | 5.77 | 0.0509 | ±0.0012 |
| 27.0 | 6.54 | 0.0604 | ±0.0011 |
| 29.6 | 7.16 | 0.0443 | ±0.0010 |
| 34.7 | 8.39 | 0.0458 | ±0.0013 |
| 36.6 | 8.85 | 0.0469 | ±0.0022 |
| 42.3 | 10.23 | 0.0693 | ±0.0022 |
| 46.8 | 11.31 | 0.0276 | ±0.0017 |

### Limits

As a test, six supercells were drawn from the harmonic phonons' own distribution of displacements, with zero-point motion. This is the rms force that the harmonic constants miss in them, as a share of the whole, at the first of 100, 300 and 600 K where it passes 40%. A large share need not shift an element's mean frequency much.

| T (K) | All atoms of S3 | O | Na | Sb |
| --- | --- | --- | --- | --- |
| 600 | 49% | 53% | 48% | 48% |

The bars cover the sampling alone. Incoherent scattering, absorption, scattering by several phonons and the modes' widths are left out, as is which Q and E an instrument can reach. In S3 49% of the rms force at 600 K isn't harmonic, so its values at that temperature and above are rough. No separate long-range electric term is added to the phonons, so the splitting of longitudinal from transverse optical modes is missing at Γ and rough near it.

## Powder patterns and thermal motion of polymorph S3

DFT here is VASP in r²SCAN+rVV10.

The phonons here are calculated in the learned interatomic potential that was used for the structure search.

A powder pattern is how a laboratory would recognise the phase. The lines' places follow from the cell by Bragg's law, λ = 2d sin θ, and their strengths from the structure factor F = Σ f·exp(−2π² g·U·g)·exp(2πi g·r), summed over the atoms. Here g is the reciprocal vector of length 1/d, r an atom's place, U its tensor of mean square displacements, and f its scattering strength. For X-rays f starts at the atomic number and falls with sin θ/λ, and for neutrons it's a fixed length, which doesn't grow with the atomic number. Both come from standard tables for neutral, natural atoms. The wavelength is set to λ = 1.5406 Å (copper Kα₁) throughout.

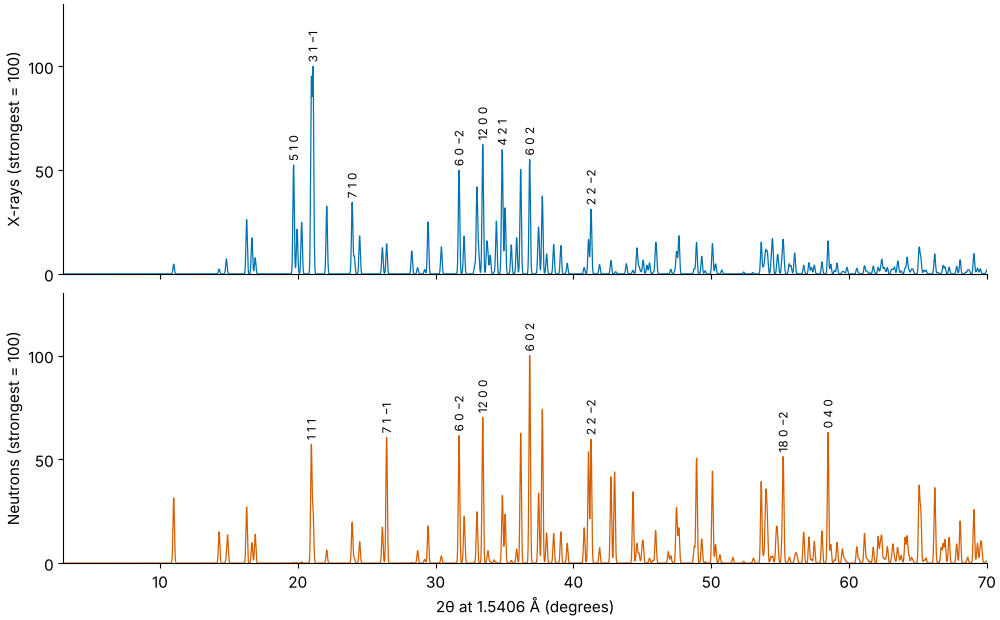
The calculated powder pattern of S3, for X-rays (top) and neutrons (bottom). Lines are given a full width of 0.12°, and some strong peaks are labelled, in the conventional cell of S3, by the reflection that adds the most at their top.

### Polymorph S3

DFT's static cell, in C2/m, has a = 32.273, b = 6.268 and c = 5.968 Å, with α = 90.0°, β = 99.6° and γ = 90.0°. The thermal strain comes from the learned potential's phonons in twelve strained cells. To first order it is the elastic compliance times Σ E·γ/V, where E is a mode's energy with its zero-point part, γ its Grüneisen tensor and V the volume. At 300 K that gives 1.07%, 0.63% and 1.55% along a, b and c. The cell then has a = 32.619, b = 6.308 and c = 6.060 Å, with α = 90.0°, β = 99.8° and γ = 90.0°, which is 3.2% larger in volume. The fractional coordinates are left as DFT's.

#### Thermal motion

An atom of mass m has U = Σ E·e·e*/(m·ω²), averaged over the mesh's wave vectors and summed over the branches, where E is a mode's energy with its zero-point part and e the atom's part of its eigenvector. These come from the learned potential's harmonic phonons, on a mesh of 12×12×4. A finite mesh misses a little of the longest waves' motion. At 300 K the distinct sites have the following, in Å², with B = 8π²U for the mean.

| Element and Wyckoff letter | x | y | z | Least U | Middle | Greatest | Mean U | B |
| --- | --- | --- | --- | --- | --- | --- | --- | --- |
| O i | 0.7847 | 0.0000 | 0.0570 | 0.0104 | 0.0114 | 0.0151 | 0.0123 | 0.97 |
| O i | 0.5347 | 0.0000 | 0.2967 | 0.0114 | 0.0124 | 0.0131 | 0.0123 | 0.97 |
| Na j | 0.9142 | 0.7431 | 0.7288 | 0.0141 | 0.0220 | 0.0479 | 0.0280 | 2.21 |
| Na j | 0.7487 | 0.2594 | 0.2239 | 0.0152 | 0.0163 | 0.0253 | 0.0189 | 1.49 |
| Na h | 0.0000 | 0.2669 | 0.5000 | 0.0151 | 0.0151 | 0.0192 | 0.0164 | 1.30 |
| Na j | 0.6633 | 0.7407 | 0.9720 | 0.0141 | 0.0214 | 0.0487 | 0.0281 | 2.22 |
| Na g | 0.0000 | 0.2854 | 0.0000 | 0.0147 | 0.0194 | 0.0280 | 0.0207 | 1.64 |
| Na i | 0.6726 | 0.5000 | 0.5736 | 0.0174 | 0.0214 | 0.0414 | 0.0267 | 2.11 |
| Na i | 0.9206 | 0.5000 | 0.3296 | 0.0193 | 0.0225 | 0.0450 | 0.0289 | 2.28 |
| Sb i | 0.8257 | 0.5000 | 0.5516 | 0.0117 | 0.0119 | 0.0156 | 0.0131 | 1.03 |
| Sb i | 0.5754 | 0.5000 | 0.7990 | 0.0114 | 0.0119 | 0.0168 | 0.0133 | 1.05 |

| T (K) | Mean U of O | Mean U of Na | Mean U of Sb |
| --- | --- | --- | --- |
| 0 | 0.0042 | 0.0055 | 0.0019 |
| 100 | 0.0058 | 0.0095 | 0.0047 |
| 200 | 0.0088 | 0.0167 | 0.0089 |
| 300 | 0.0123 | 0.0243 | 0.0132 |
| 400 | 0.0159 | 0.0320 | 0.0176 |
| 600 | 0.0234 | 0.0477 | 0.0263 |
| 900 | 0.0348 | 0.0713 | 0.0393 |

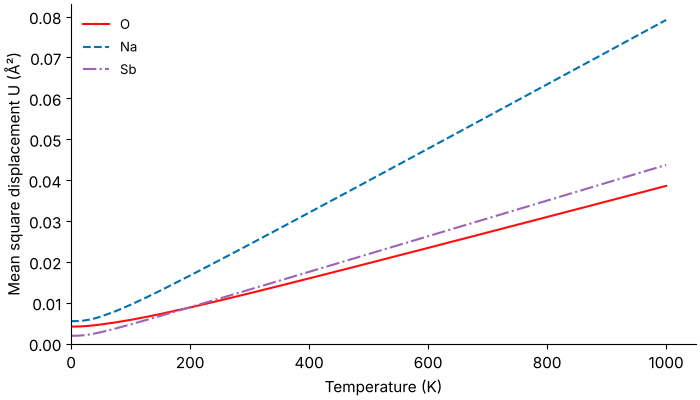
The harmonic mean square displacement along one direction in S3, averaged over directions and over each element's atoms. What remains at 0 K is zero-point motion.

#### The strongest X-ray line, worked through

For 3 1 −1, d = 4.2043 Å, so 2θ = 21.11° and sin θ/λ = 0.1189 per Å. Each element's sum is over its atoms in the calculated cell of 28, and holds their phases and thermal factors.

| Element | f (electrons) | Sum, real part | Imaginary part |
| --- | --- | --- | --- |
| O | 6.97 | −1.272 | 0.000 |
| Na | 9.46 | 2.726 | 0.000 |
| Sb | 46.05 | −3.523 | 0.000 |

Adding f times each sum gives |F| = 145.3 electrons. The line's strength is |F|² times the number of equivalent reflections, 4, times the Lorentz and polarisation factor (1 + cos²2θ)/(sin²θ·cos θ) = 56.7. Neutrons have the same form without the factor 1 + cos²2θ.

#### Lines

From 2θ = 3.1° to 70°, 197 distinct reflections reach 1% of the strongest for X-rays or for neutrons. These are the 150 strongest. Reflections that overlap are listed apart.

| h k l | d (Å) | 2θ (°) | Equivalents | X-ray F (electrons) | X-ray strength (strongest = 100) | Neutron F (fm) | Neutron strength (strongest = 100) |
| --- | --- | --- | --- | --- | --- | --- | --- |
| 4 0 0 | 8.0365 | 11.00 | 2 | 23.5 | 5.0 | 14.7 | 31.4 |
| 1 1 0 | 6.1898 | 14.30 | 4 | 15.3 | 2.5 | 9.4 | 15.1 |
| 0 0 1 | 5.9725 | 14.82 | 2 | 39.4 | 7.6 | 4.9 | 1.9 |
| 2 0 −1 | 5.9371 | 14.91 | 2 | 7.2 | 0.3 | 12.9 | 13.2 |
| 3 1 0 | 5.4359 | 16.29 | 4 | 58.3 | 27.5 | 14.3 | 27.0 |
| 2 0 1 | 5.3119 | 16.68 | 2 | 68.9 | 18.3 | 12.5 | 9.9 |
| 4 0 −1 | 5.2381 | 16.91 | 2 | 46.6 | 8.1 | 15.0 | 13.9 |
| 5 1 0 | 4.5026 | 19.70 | 4 | 100.4 | 55.1 | 1.9 | 0.3 |
| 4 0 1 | 4.4460 | 19.95 | 2 | 92.1 | 22.6 | 2.4 | 0.3 |
| 6 0 −1 | 4.3742 | 20.29 | 2 | 100.7 | 26.1 | 3.6 | 0.6 |
| 1 1 1 | 4.2295 | 20.99 | 4 | 140.5 | 94.6 | 26.3 | 56.2 |
| 3 1 −1 | 4.2043 | 21.11 | 4 | 145.3 | 100.0 | 17.1 | 23.4 |
| 8 0 0 | 4.0182 | 22.10 | 2 | 126.3 | 34.3 | 13.2 | 6.4 |
| 7 1 0 | 3.7126 | 23.95 | 4 | 99.6 | 36.1 | 17.7 | 19.7 |
| 6 0 1 | 3.6891 | 24.10 | 2 | 69.6 | 8.7 | 9.0 | 2.5 |
| 8 0 −1 | 3.6316 | 24.49 | 2 | 105.1 | 19.2 | 18.5 | 10.3 |
| 5 1 1 | 3.4060 | 26.14 | 4 | 66.3 | 13.3 | 18.1 | 17.3 |
| 7 1 −1 | 3.3670 | 26.45 | 4 | 71.9 | 15.3 | 34.1 | 60.5 |
| 0 2 0 | 3.1539 | 28.27 | 2 | 95.3 | 11.7 | 3.9 | 0.3 |
| 9 1 0 | 3.1081 | 28.70 | 4 | 35.8 | 3.2 | 11.6 | 6.0 |
| 2 0 −2 | 3.0298 | 29.46 | 2 | 149.6 | 26.3 | 29.1 | 17.9 |
| 4 2 0 | 2.9359 | 30.42 | 4 | 79.0 | 13.7 | 9.4 | 3.5 |
| 6 0 −2 | 2.8199 | 31.71 | 2 | 228.6 | 52.4 | 57.8 | 61.4 |
| 0 2 1 | 2.7890 | 32.07 | 4 | 98.7 | 19.1 | 22.2 | 17.7 |
| 2 2 −1 | 2.7853 | 32.11 | 4 | 6.6 | 0.1 | 13.3 | 6.3 |
| 1 1 −2 | 2.7247 | 32.84 | 4 | 46.2 | 4.0 | 2.5 | 0.2 |
| 2 2 1 | 2.7119 | 33.00 | 4 | 153.1 | 43.2 | 26.9 | 24.7 |
| 4 2 −1 | 2.7020 | 33.13 | 4 | 79.8 | 11.6 | 1.4 | 0.1 |
| 12 0 0 | 2.6788 | 33.42 | 2 | 270.7 | 65.6 | 64.9 | 70.3 |
| 1 1 2 | 2.6559 | 33.72 | 4 | 88.9 | 13.9 | 3.7 | 0.5 |
| 10 0 1 | 2.6492 | 33.81 | 2 | 76.3 | 5.1 | 17.5 | 5.0 |
| 5 1 −2 | 2.6372 | 33.97 | 4 | 73.9 | 9.4 | 4.8 | 0.7 |
| 9 1 1 | 2.6041 | 34.41 | 4 | 126.1 | 26.7 | 2.4 | 0.2 |
| 11 1 −1 | 2.5750 | 34.81 | 4 | 121.5 | 24.2 | 5.0 | 0.8 |
| 4 2 1 | 2.5724 | 34.85 | 4 | 161.1 | 42.4 | 32.2 | 32.0 |
| 6 2 −1 | 2.5583 | 35.05 | 4 | 143.9 | 33.4 | 27.7 | 23.5 |
| 3 1 2 | 2.5271 | 35.49 | 4 | 96.7 | 14.7 | 6.6 | 1.3 |
| 7 1 −2 | 2.5005 | 35.88 | 4 | 109.2 | 18.3 | 15.2 | 6.8 |
| 8 2 0 | 2.4810 | 36.18 | 4 | 187.4 | 52.9 | 46.6 | 62.6 |
| 6 0 2 | 2.4384 | 36.83 | 2 | 282.7 | 57.8 | 84.6 | 100.0 |
| 10 0 −2 | 2.4004 | 37.43 | 2 | 97.0 | 6.6 | 16.1 | 3.5 |
| 6 2 1 | 2.3973 | 37.49 | 4 | 117.9 | 19.4 | 34.2 | 31.6 |
| 8 2 −1 | 2.3813 | 37.75 | 4 | 169.6 | 39.4 | 52.7 | 74.2 |
| 5 1 2 | 2.3627 | 38.06 | 4 | 86.6 | 10.1 | 23.5 | 14.6 |
| 9 1 −2 | 2.3323 | 38.57 | 4 | 106.7 | 14.9 | 23.6 | 14.4 |
| 12 0 1 | 2.3026 | 39.09 | 2 | 102.3 | 6.6 | 24.1 | 7.3 |
| 13 1 0 | 2.3022 | 39.10 | 4 | 78.4 | 7.8 | 17.6 | 7.8 |
| 14 0 −1 | 2.2765 | 39.55 | 2 | 93.4 | 5.4 | 27.9 | 9.5 |
| 8 2 1 | 2.2106 | 40.79 | 4 | 53.2 | 3.3 | 27.1 | 17.1 |
| 10 2 −1 | 2.1945 | 41.10 | 4 | 123.7 | 17.4 | 48.4 | 53.6 |
| 7 1 2 | 2.1851 | 41.28 | 4 | 40.6 | 1.8 | 26.2 | 15.6 |
| 2 2 −2 | 2.1850 | 41.29 | 4 | 165.6 | 30.8 | 44.0 | 44.0 |
| 11 1 −2 | 2.1543 | 41.90 | 4 | 66.5 | 4.8 | 18.3 | 7.4 |
| 2 2 2 | 2.1147 | 42.72 | 4 | 80.8 | 6.8 | 44.1 | 41.6 |
| 6 2 −2 | 2.1022 | 42.99 | 4 | 15.1 | 0.2 | 45.6 | 43.9 |
| 3 3 0 | 2.0633 | 43.84 | 4 | 72.6 | 5.2 | 2.2 | 0.1 |
| 12 2 0 | 2.0417 | 44.33 | 4 | 21.6 | 0.4 | 40.7 | 33.2 |
| 14 0 1 | 2.0309 | 44.58 | 2 | 89.6 | 3.8 | 17.6 | 3.1 |
| 15 1 0 | 2.0291 | 44.62 | 4 | 93.1 | 8.2 | 17.6 | 6.1 |
| 10 0 2 | 2.0233 | 44.76 | 2 | 44.8 | 0.9 | 20.5 | 4.2 |
| 12 2 −1 | 2.0133 | 44.99 | 4 | 31.3 | 0.9 | 18.1 | 6.4 |
| 16 0 −1 | 2.0101 | 45.06 | 2 | 107.9 | 5.4 | 26.1 | 6.6 |
| 5 3 0 | 1.9985 | 45.34 | 4 | 69.2 | 4.4 | 3.3 | 0.2 |
| 14 0 −2 | 1.9908 | 45.53 | 2 | 96.7 | 4.2 | 8.5 | 0.7 |
| 1 3 1 | 1.9727 | 45.97 | 4 | 115.6 | 11.8 | 28.6 | 15.4 |
| 3 3 −1 | 1.9702 | 46.03 | 4 | 91.4 | 7.4 | 5.7 | 0.6 |
| 2 0 3 | 1.9361 | 46.89 | 2 | 24.4 | 0.3 | 24.7 | 5.5 |
| 6 2 2 | 1.9291 | 47.07 | 4 | 52.9 | 2.3 | 14.0 | 3.5 |
| 1 1 −3 | 1.9135 | 47.48 | 4 | 100.3 | 8.3 | 36.5 | 23.7 |
| 7 3 0 | 1.9118 | 47.52 | 4 | 69.4 | 3.9 | 12.9 | 2.9 |
| 10 2 −2 | 1.9101 | 47.57 | 4 | 22.5 | 0.4 | 16.0 | 4.5 |
| 5 1 −3 | 1.9065 | 47.66 | 4 | 153.4 | 19.1 | 30.1 | 16.1 |
| 5 3 1 | 1.8658 | 48.77 | 4 | 59.2 | 2.7 | 21.6 | 7.9 |
| 12 2 1 | 1.8597 | 48.94 | 4 | 135.4 | 14.0 | 45.1 | 34.4 |
| 7 3 −1 | 1.8593 | 48.95 | 4 | 50.3 | 1.9 | 30.9 | 16.2 |
| 11 1 2 | 1.8466 | 49.31 | 4 | 90.2 | 6.1 | 20.8 | 7.2 |
| 14 2 −1 | 1.8459 | 49.33 | 4 | 62.1 | 2.9 | 16.6 | 4.6 |
| 15 1 −2 | 1.8198 | 50.09 | 4 | 88.6 | 5.7 | 35.8 | 20.9 |
| 3 1 3 | 1.8195 | 50.09 | 4 | 115.3 | 9.7 | 38.0 | 23.5 |
| 9 3 0 | 1.8120 | 50.32 | 4 | 51.8 | 1.9 | 23.4 | 8.9 |
| 9 1 −3 | 1.8016 | 50.63 | 4 | 7.1 | 0.0 | 15.9 | 4.0 |
| 14 2 1 | 1.7075 | 53.63 | 4 | 146.9 | 13.4 | 51.1 | 37.9 |
| 2 2 −3 | 1.6998 | 53.89 | 4 | 84.4 | 4.4 | 17.2 | 4.3 |
| 13 1 2 | 1.6981 | 53.95 | 4 | 106.5 | 7.0 | 30.8 | 13.7 |
| 4 2 −3 | 1.6973 | 53.98 | 4 | 64.7 | 2.6 | 34.9 | 17.6 |
| 16 2 −1 | 1.6951 | 54.06 | 4 | 105.2 | 6.8 | 29.2 | 12.3 |
| 16 2 0 | 1.6945 | 54.08 | 4 | 6.9 | 0.0 | 21.3 | 6.5 |
| 9 3 1 | 1.6939 | 54.10 | 4 | 87.1 | 4.6 | 12.5 | 2.2 |
| 14 0 2 | 1.6871 | 54.33 | 2 | 32.6 | 0.3 | 20.5 | 3.0 |
| 11 3 −1 | 1.6858 | 54.38 | 4 | 113.9 | 7.8 | 0.8 | 0.0 |
| 0 2 3 | 1.6835 | 54.46 | 4 | 83.7 | 4.2 | 3.2 | 0.1 |
| 14 2 −2 | 1.6835 | 54.46 | 4 | 134.3 | 10.8 | 14.8 | 3.1 |
| 6 2 −3 | 1.6764 | 54.71 | 4 | 7.4 | 0.0 | 28.0 | 11.1 |
| 17 1 −2 | 1.6741 | 54.79 | 4 | 103.6 | 6.4 | 28.9 | 11.8 |
| 3 3 2 | 1.6721 | 54.86 | 4 | 99.4 | 5.8 | 16.1 | 3.6 |
| 7 3 −2 | 1.6644 | 55.14 | 4 | 105.4 | 6.5 | 22.5 | 7.1 |
| 7 1 3 | 1.6621 | 55.22 | 4 | 128.2 | 9.6 | 16.6 | 3.8 |
| 18 0 −2 | 1.6620 | 55.22 | 2 | 132.6 | 5.1 | 80.5 | 45.0 |
| 17 1 1 | 1.6600 | 55.30 | 4 | 75.0 | 3.3 | 12.4 | 2.1 |
| 2 2 3 | 1.6500 | 55.66 | 4 | 93.5 | 5.0 | 12.5 | 2.2 |
| 19 1 −1 | 1.6464 | 55.79 | 4 | 83.2 | 3.9 | 4.3 | 0.3 |
| 13 1 −3 | 1.6395 | 56.05 | 4 | 115.5 | 7.5 | 7.9 | 0.8 |
| 8 2 −3 | 1.6388 | 56.07 | 4 | 76.8 | 3.3 | 12.0 | 2.0 |
| 18 0 1 | 1.6365 | 56.16 | 2 | 16.3 | 0.1 | 24.6 | 4.1 |
| 5 3 2 | 1.6218 | 56.71 | 4 | 88.0 | 4.2 | 32.0 | 13.6 |
| 9 3 −2 | 1.6119 | 57.10 | 4 | 103.1 | 5.7 | 31.0 | 12.6 |
| 20 0 0 | 1.6073 | 57.27 | 2 | 111.7 | 3.3 | 16.8 | 1.9 |
| 4 2 3 | 1.6022 | 57.47 | 4 | 49.8 | 1.3 | 15.5 | 3.1 |
| 13 3 0 | 1.6018 | 57.49 | 4 | 77.3 | 3.2 | 23.8 | 7.4 |
| 10 2 −3 | 1.5880 | 58.04 | 4 | 108.6 | 6.1 | 34.8 | 15.5 |
| 0 4 0 | 1.5770 | 58.48 | 2 | 244.9 | 15.3 | 98.8 | 61.9 |
| 16 2 1 | 1.5721 | 58.68 | 4 | 98.5 | 4.9 | 26.6 | 8.9 |
| 18 2 −1 | 1.5612 | 59.13 | 4 | 103.6 | 5.4 | 22.6 | 6.4 |
| 7 3 2 | 1.5608 | 59.15 | 4 | 17.6 | 0.2 | 17.5 | 3.8 |
| 16 0 −3 | 1.5520 | 59.52 | 2 | 69.2 | 1.2 | 32.9 | 6.7 |
| 19 1 −2 | 1.5441 | 59.85 | 4 | 77.6 | 2.9 | 6.3 | 0.5 |
| 12 2 −3 | 1.5276 | 60.56 | 4 | 77.6 | 2.8 | 25.6 | 7.9 |
| 4 0 −4 | 1.5149 | 61.13 | 2 | 133.8 | 4.1 | 49.1 | 14.3 |
| 15 3 0 | 1.5009 | 61.76 | 4 | 93.7 | 4.0 | 25.5 | 7.6 |
| 0 0 4 | 1.4931 | 62.11 | 2 | 101.2 | 2.3 | 46.6 | 12.6 |
| 20 0 1 | 1.4899 | 62.26 | 2 | 79.9 | 1.4 | 38.3 | 8.5 |
| 14 2 2 | 1.4877 | 62.37 | 4 | 116.0 | 6.0 | 28.2 | 9.2 |
| 21 1 0 | 1.4876 | 62.37 | 4 | 33.1 | 0.5 | 16.6 | 3.2 |
| 8 2 3 | 1.4789 | 62.78 | 4 | 83.2 | 3.0 | 21.9 | 5.5 |
| 5 1 −4 | 1.4704 | 63.18 | 4 | 45.1 | 0.9 | 23.6 | 6.3 |
| 8 4 0 | 1.4680 | 63.30 | 4 | 89.4 | 3.4 | 14.8 | 2.5 |
| 17 1 −3 | 1.4634 | 63.52 | 4 | 95.0 | 3.8 | 24.8 | 6.9 |
| 1 1 −4 | 1.4624 | 63.57 | 4 | 86.4 | 3.2 | 5.1 | 0.3 |
| 18 0 −3 | 1.4581 | 63.78 | 2 | 84.3 | 1.5 | 25.4 | 3.6 |
| 1 3 −3 | 1.4522 | 64.07 | 4 | 79.2 | 2.6 | 33.0 | 12.1 |
| 5 3 −3 | 1.4492 | 64.22 | 4 | 135.2 | 7.6 | 32.3 | 11.6 |
| 20 2 0 | 1.4321 | 65.08 | 4 | 170.1 | 11.7 | 55.5 | 33.4 |
| 9 1 −4 | 1.4309 | 65.14 | 4 | 81.9 | 2.7 | 22.3 | 5.4 |
| 18 0 2 | 1.4296 | 65.21 | 2 | 187.3 | 7.0 | 64.2 | 22.3 |
| 10 2 3 | 1.4105 | 66.20 | 4 | 99.0 | 3.8 | 30.7 | 10.0 |
| 22 0 −2 | 1.4104 | 66.21 | 2 | 117.7 | 2.7 | 32.4 | 5.5 |
| 15 3 −2 | 1.4100 | 66.23 | 4 | 50.1 | 1.0 | 20.6 | 4.5 |
| 12 0 −4 | 1.4099 | 66.23 | 2 | 40.8 | 0.3 | 40.8 | 8.8 |
| 3 3 3 | 1.4098 | 66.24 | 4 | 78.7 | 2.4 | 25.9 | 7.1 |
| 3 1 4 | 1.4091 | 66.27 | 4 | 41.2 | 0.7 | 17.0 | 3.1 |
| 9 3 −3 | 1.4014 | 66.69 | 4 | 9.0 | 0.0 | 25.2 | 6.6 |
| 2 4 −2 | 1.3988 | 66.83 | 4 | 106.0 | 4.3 | 29.6 | 9.1 |
| 11 1 −4 | 1.3962 | 66.97 | 4 | 97.0 | 3.6 | 32.8 | 11.2 |
| 21 1 1 | 1.3907 | 67.27 | 4 | 95.2 | 3.4 | 32.8 | 11.1 |
| 23 1 −1 | 1.3809 | 67.81 | 4 | 102.3 | 3.9 | 29.9 | 9.2 |
| 6 4 −2 | 1.3764 | 68.06 | 4 | 139.6 | 7.2 | 44.6 | 20.3 |
| 12 4 0 | 1.3590 | 69.06 | 4 | 169.4 | 10.2 | 50.8 | 25.8 |
| 13 1 −4 | 1.3542 | 69.34 | 4 | 80.2 | 2.3 | 27.6 | 7.6 |
| 13 3 2 | 1.3511 | 69.52 | 4 | 82.5 | 2.4 | 24.8 | 6.1 |
| 0 2 4 | 1.3495 | 69.61 | 4 | 29.8 | 0.3 | 29.8 | 8.8 |

### Limits

As a test, six supercells were drawn from the harmonic phonons' own distribution of displacements, with zero-point motion. This is the rms force that the harmonic constants miss in them, as a share of the whole, at the first of 100, 300 and 600 K where it passes 40%. A large share need not shift an element's mean frequency much.

| T (K) | All atoms of S3 | O | Na | Sb |
| --- | --- | --- | --- | --- |
| 600 | 49% | 53% | 48% | 48% |

Texture, absorption, anomalous scattering and diffuse scattering are left out. In S3 49% of the rms force at 600 K isn't harmonic, so its values at that temperature and above are rough. No separate long-range electric term is added to the phonons, so the splitting of longitudinal from transverse optical modes is missing at Γ and rough near it.

## Local structure and the atoms' vibrations of polymorph S3

The phonons here are calculated in the learned interatomic potential that was used for the structure search.

Total scattering and X-ray absorption fine structure see distances between atoms, blurred by vibration. Neighbours tend to move together, so the blur is less than their separate motions would give. For two atoms joined by the unit vector d, the mean square relative displacement is σ² = d·U₁·d + d·U₂·d − 2⟨(d·u₁)(d·u₂)⟩, where U is an atom's own mean square displacement and the last term is summed over all the phonons with their phases.

### Polymorph S3

The phonons are the learned potential's, from a supercell of 252 atoms and a mesh of 12×12×4 wave vectors. Distances are those of its static structure, with no thermal expansion.

#### Near contacts

Each row is a set of contacts that symmetry makes equal, in the first shell of its two elements. Two elements are listed if their shortest distance is within 1.25 times the larger of their nearest-neighbour distances. A shell ends at the widest gap in their distances that begins within 1.35 times the shortest. σ² is in Å². The last column is the share of the two atoms' separate motion at 300 K that their moving together removes.

| Pair | Length (Å) | In the primitive cell | σ² at 20 K | σ² at 100 K | σ² at 200 K | σ² at 300 K | σ² at 450 K | σ² at 600 K | Correlation |
| --- | --- | --- | --- | --- | --- | --- | --- | --- | --- |
| Na–O | 2.273 | 4 | 0.0058 | 0.0062 | 0.0079 | 0.0103 | 0.0143 | 0.0186 | 61% |
| Na–O | 2.287 | 4 | 0.0060 | 0.0064 | 0.0083 | 0.0108 | 0.0151 | 0.0196 | 58% |
| Na–O | 2.313 | 4 | 0.0062 | 0.0068 | 0.0089 | 0.0117 | 0.0164 | 0.0214 | 57% |
| Na–O | 2.326 | 4 | 0.0065 | 0.0071 | 0.0095 | 0.0126 | 0.0178 | 0.0232 | 54% |
| Na–O | 2.357 | 4 | 0.0070 | 0.0079 | 0.0109 | 0.0147 | 0.0209 | 0.0273 | 49% |
| Na–O | 2.382 | 4 | 0.0072 | 0.0083 | 0.0116 | 0.0158 | 0.0225 | 0.0295 | 44% |
| Na–O | 2.388 | 2 | 0.0077 | 0.0088 | 0.0126 | 0.0172 | 0.0247 | 0.0324 | 44% |
| Na–O | 2.440 | 2 | 0.0085 | 0.0104 | 0.0156 | 0.0218 | 0.0315 | 0.0415 | 32% |
| Na–Na | 2.675 | 2 | 0.0064 | 0.0071 | 0.0099 | 0.0135 | 0.0193 | 0.0253 | 59% |
| Na–Na | 2.694 | 1 | 0.0066 | 0.0073 | 0.0103 | 0.0141 | 0.0202 | 0.0265 | 64% |
| Na–Sb | 3.200 | 4 | 0.0061 | 0.0091 | 0.0155 | 0.0224 | 0.0330 | 0.0437 | 40% |
| Na–Sb | 3.230 | 4 | 0.0063 | 0.0098 | 0.0167 | 0.0243 | 0.0358 | 0.0475 | 37% |
| Na–Sb | 3.231 | 4 | 0.0061 | 0.0087 | 0.0147 | 0.0212 | 0.0312 | 0.0413 | 37% |
| Na–Sb | 3.238 | 4 | 0.0063 | 0.0092 | 0.0155 | 0.0224 | 0.0331 | 0.0439 | 35% |
| Na–Sb | 3.242 | 4 | 0.0063 | 0.0091 | 0.0153 | 0.0222 | 0.0327 | 0.0433 | 36% |
| Na–Sb | 3.249 | 4 | 0.0058 | 0.0082 | 0.0136 | 0.0196 | 0.0289 | 0.0382 | 34% |
| Na–Sb | 3.271 | 4 | 0.0065 | 0.0098 | 0.0168 | 0.0244 | 0.0361 | 0.0478 | 32% |
| Na–Sb | 3.278 | 4 | 0.0064 | 0.0095 | 0.0162 | 0.0235 | 0.0347 | 0.0460 | 31% |
| Na–Sb | 3.378 | 4 | 0.0072 | 0.0118 | 0.0207 | 0.0302 | 0.0447 | 0.0594 | 20% |
| Na–Sb | 3.417 | 4 | 0.0077 | 0.0131 | 0.0233 | 0.0340 | 0.0505 | 0.0671 | 14% |
| Na–Sb | 3.585 | 2 | 0.0101 | 0.0202 | 0.0374 | 0.0553 | 0.0823 | 0.1095 | 6% |
| Na–Sb | 3.611 | 4 | 0.0105 | 0.0224 | 0.0418 | 0.0618 | 0.0921 | 0.1226 | 2% |
| Na–Sb | 3.619 | 4 | 0.0104 | 0.0222 | 0.0414 | 0.0613 | 0.0913 | 0.1215 | 1% |
| Na–Sb | 3.679 | 2 | 0.0101 | 0.0202 | 0.0375 | 0.0554 | 0.0825 | 0.1097 | 2% |

Where a shell is narrow, a measurement sees its thermal σ² and the static variance of its lengths added together. By kind, and split at any gap of over 0.2 Å, these are:

| Pair | Contacts in the primitive cell | Mean length (Å) | Static variance (Å²) | Thermal σ² at 20 K (Å²) | At 300 K | Range of lengths (Å) | Range of σ² at 300 K |
| --- | --- | --- | --- | --- | --- | --- | --- |
| Na–O | 28 | 2.336 | 0.0023 | 0.0067 | 0.0136 | 2.273 to 2.440 | 0.0103 to 0.0218 |
| Na–Na | 3 | 2.681 | 0.0001 | 0.0064 | 0.0137 | 2.675 to 2.694 | 0.0135 to 0.0141 |
| Na–Sb | 52 | 3.354 | 0.0249 | 0.0074 | 0.0325 | 3.200 to 3.679 | 0.0196 to 0.0618 |

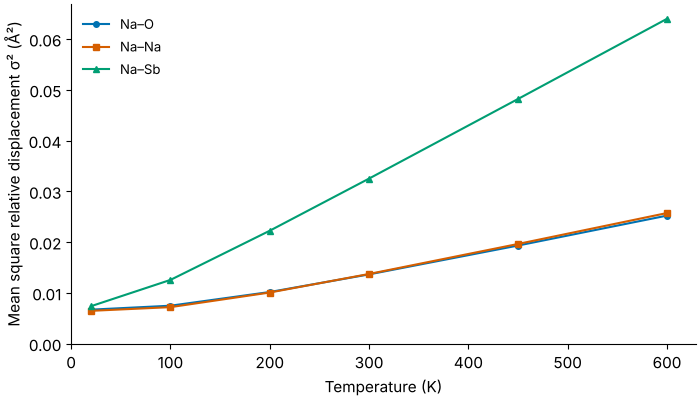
The mean σ² of each kind of near contact in S3. A stiff bond has a small value that rises slowly.

#### Pair distribution

Every pair within 13.5 Å adds a Gaussian of variance σ² at its distance. With ρᵢⱼ(r) the pairs of two elements per Å and per atom, each counted from both of its atoms, ρ the atoms per Å³ and w an element's weight, G(r) = Σ wᵢ·wⱼ·ρᵢⱼ(r)/(⟨w⟩²·r) − 4πr·ρ. Here ρ = 1/21.454. For X-rays w is taken as the atomic number, and for neutrons it is the natural element's scattering length in pymatgen's table. At 300 K, in 1/Å²:

| r (Å) | X-rays | neutrons |
| --- | --- | --- |
| 1.20 | −0.70 | −0.70 |
| 1.30 | −0.76 | −0.76 |
| 1.40 | −0.82 | −0.82 |
| 1.50 | −0.88 | −0.88 |
| 1.60 | −0.94 | −0.94 |
| 1.70 | −1.00 | −1.00 |
| 1.80 | −1.05 | −1.05 |
| 1.90 | −1.11 | −1.11 |
| 2.00 | −1.15 | −1.10 |
| 2.10 | −1.07 | −0.66 |
| 2.20 | −0.72 | 0.74 |
| 2.30 | −0.43 | 1.93 |
| 2.40 | −0.67 | 1.22 |
| 2.50 | −1.08 | −0.21 |
| 2.60 | −1.26 | −0.91 |
| 2.70 | −1.19 | −0.92 |
| 2.80 | −0.90 | −0.51 |
| 2.90 | −0.34 | 0.10 |
| 3.00 | 0.62 | 0.69 |
| 3.10 | 2.09 | 1.32 |
| 3.20 | 3.44 | 1.87 |
| 3.30 | 3.48 | 1.80 |
| 3.40 | 2.20 | 1.02 |
| 3.50 | 0.73 | 0.13 |
| 3.60 | −0.25 | −0.48 |
| 3.70 | −0.81 | −0.80 |
| 3.80 | −1.17 | −0.90 |
| 3.90 | −1.43 | −0.98 |
| 4.00 | −1.60 | −1.12 |
| 4.10 | −1.65 | −1.13 |
| 4.20 | −1.50 | −0.88 |
| 4.30 | −1.11 | −0.38 |
| 4.40 | −0.73 | 0.10 |
| 4.50 | −0.57 | 0.31 |
| 4.60 | −0.59 | 0.32 |
| 4.70 | −0.81 | 0.10 |
| 4.80 | −1.21 | −0.34 |
| 4.90 | −1.34 | −0.61 |
| 5.00 | −0.76 | −0.40 |
| 5.10 | 0.31 | 0.14 |
| 5.20 | 1.28 | 0.63 |
| 5.30 | 1.84 | 0.88 |
| 5.40 | 2.36 | 0.94 |
| 5.50 | 2.85 | 0.88 |
| 5.60 | 2.64 | 0.58 |
| 5.70 | 1.89 | 0.19 |
| 5.80 | 1.54 | 0.09 |
| 5.90 | 1.59 | 0.28 |
| 6.00 | 1.41 | 0.34 |
| 6.10 | 0.92 | 0.11 |
| 6.20 | 0.50 | −0.20 |
| 6.30 | 0.00 | −0.50 |
| 6.40 | −0.82 | −0.79 |
| 6.50 | −1.52 | −0.87 |
| 6.60 | −1.75 | −0.65 |
| 6.70 | −1.70 | −0.39 |
| 6.80 | −1.56 | −0.32 |
| 6.90 | −1.39 | −0.36 |
| 7.00 | −1.21 | −0.29 |
| 7.10 | −1.00 | 0.02 |
| 7.20 | −0.71 | 0.47 |
| 7.30 | −0.37 | 0.81 |
| 7.40 | −0.15 | 0.84 |
| 7.50 | −0.20 | 0.57 |
| 7.60 | −0.44 | 0.15 |
| 7.70 | −0.76 | −0.23 |
| 7.80 | −1.05 | −0.54 |
| 7.90 | −1.22 | −0.74 |
| 8.00 | −1.11 | −0.80 |

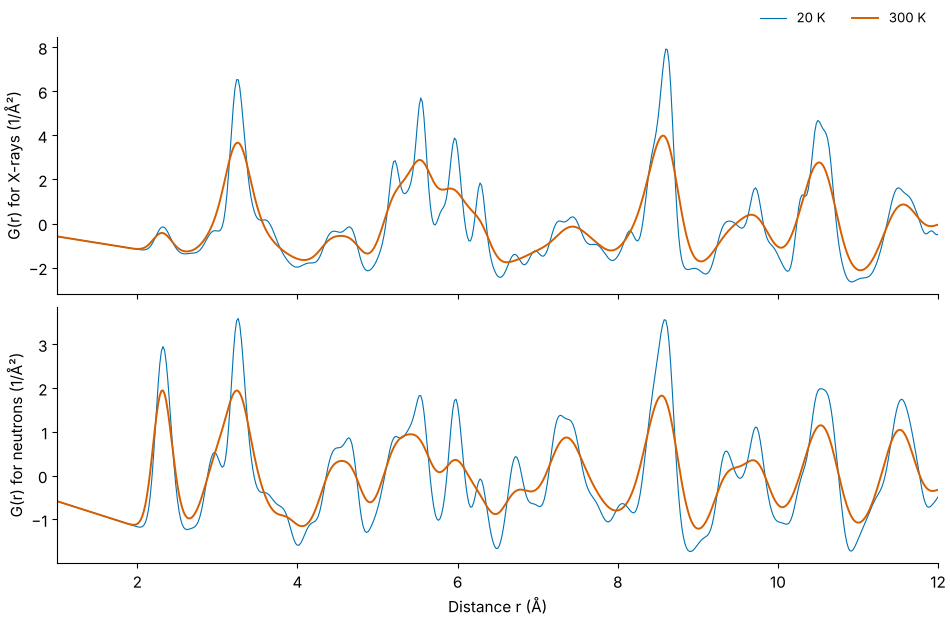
The reduced pair distribution function of S3 at 20 and 300 K, weighted for X-rays and for neutrons. The peaks' widths come from harmonic vibration alone, with no instrument's blur.

#### Kinetic energies and isotopes

An atom's kinetic energy K is half of its share of every mode's energy, and its mean force constant is its mass times its mean square angular frequency. K exceeds the classical 3kT/2 by an amount that, when hot, goes as the force constant over the mass, so among one element's sites the stiffest draws the heavy isotopes most. Modes too soft to count elsewhere are given their classical energy here. For a nominal isotope one unit heavier than the element's mean mass m, whether or not it has one, ln β = (K/kT − 3/2)/(m + 1), to first order in the mass. For the first site below at 300 K that is (45.644/25.852 − 1.5)/(16.00 + 1) = 15.62×10⁻³. Between two phases at equilibrium the difference of their 1000 ln β is the vibrational part of the fractionation, per thousand. In the heaviest elements the nucleus's size matters more.

| Element | Atoms | Nearest neighbour (Å) | K at 20 K (meV) | K at 300 K | K at 600 K | Force constant (N/m) | 1000 ln β at 300 K | At 600 K |
| --- | --- | --- | --- | --- | --- | --- | --- | --- |
| O | 2 | 2.287 | 27.945 | 45.644 | 81.094 | 91 | 15.62 | 4.03 |
| O | 2 | 2.273 | 28.483 | 45.915 | 81.238 | 94 | 16.24 | 4.19 |
| Na | 4 | 2.273 | 15.241 | 41.103 | 78.736 | 43 | 3.75 | 0.95 |
| Na | 4 | 2.326 | 16.601 | 41.406 | 78.889 | 49 | 4.24 | 1.08 |
| Na | 2 | 2.313 | 17.919 | 41.775 | 79.078 | 56 | 4.83 | 1.23 |
| Na | 4 | 2.287 | 15.158 | 41.070 | 78.719 | 43 | 3.70 | 0.94 |
| Na | 2 | 2.357 | 16.024 | 41.274 | 78.822 | 46 | 4.03 | 1.02 |
| Na | 2 | 2.388 | 13.985 | 40.667 | 78.511 | 35 | 3.05 | 0.77 |
| Na | 2 | 2.440 | 13.528 | 40.569 | 78.461 | 33 | 2.89 | 0.73 |
| Sb | 2 | 3.230 | 7.731 | 39.339 | 77.838 | 54 | 0.18 | 0.04 |
| Sb | 2 | 3.200 | 7.768 | 39.349 | 77.843 | 55 | 0.18 | 0.05 |

### Limits

As a test, six supercells were drawn from the harmonic phonons' own distribution of displacements, with zero-point motion. This is the rms force that the harmonic constants miss in them, as a share of the whole, at the first of 100, 300 and 600 K where it passes 40%. A large share need not shift an element's mean frequency much.

| T (K) | All atoms of S3 | O | Na | Sb |
| --- | --- | --- | --- | --- |
| 600 | 49% | 53% | 48% | 48% |

The motion is harmonic, so the peaks are symmetric. These values have no error bar of their own. In S3 49% of the rms force at 600 K isn't harmonic, so its values at that temperature and above are rough. No separate long-range electric term is added to the phonons, so the splitting of longitudinal from transverse optical modes is missing at Γ and rough near it. The list of Na–Na contacts stops at a gap after 2.694 Å. The next, at 2.874 Å, is still a close one, so the count doesn't give the coordination number.

## Optical properties of Na5SbO in polymorph S3

It is one ordered structure, in space group C2/m.

#### Set-up

The cell has 28 atoms, and these vectors in Å, which fix the axes x, y and z and all fractional coordinates: a₁ = (1.0104, 0.0000, -5.8820); a₂ = (0.0000, -6.2684, 0.0000); a₃ = (-16.1365, 3.1342, -0.0275). The ground state is that of r²SCAN+rVV10 in VASP, at 600 eV on a 4×4×2 mesh, with 224 valence electrons.

```
       N       E                     dE             d eps       ncg     rms          rms(c)
DAV:   1    -0.215931948329E+03   -0.21593E+03   -0.52822E+00  7530   0.139E+01    0.241E+00
DAV:   2    -0.215710143684E+03    0.22180E+00   -0.49081E-01  9015   0.712E+00    0.792E-01
DAV:   3    -0.215701766882E+03    0.83768E-02   -0.14984E-01  8235   0.175E+00    0.596E-01
DAV:   4    -0.215711282751E+03   -0.95159E-02   -0.95310E-02  8595   0.221E+00    0.747E-01
DAV:   5    -0.215694778820E+03    0.16504E-01   -0.40821E-02  8370   0.110E+00    0.767E-02
DAV:   6    -0.215695069203E+03   -0.29038E-03   -0.97616E-03  8460   0.406E-01    0.921E-02
DAV:   7    -0.215694488343E+03    0.58086E-03   -0.41961E-04  6945   0.133E-01    0.390E-02
DAV:   8    -0.215694332738E+03    0.15561E-03   -0.16018E-04  6885   0.875E-02    0.782E-03
DAV:   9    -0.215694267908E+03    0.64830E-04   -0.86068E-06  3555   0.307E-02    0.476E-03
DAV:  10    -0.215694180176E+03    0.87732E-04   -0.38044E-06  3315   0.380E-02    0.383E-03
DAV:  11    -0.215694182779E+03   -0.26025E-05   -0.20492E-06  3315   0.298E-02
   1 F= -.21569418E+03 E0= -.21569418E+03  d E =-.249768E-17
```

Its density was then held while many empty bands were found on other meshes. ε₂ is the sum of the squared dipoles of all the vertical transitions at each energy, broadened by Gaussians of 0.1 eV, since tetrahedra need too much memory in so large a cell. This treats electrons and holes as independent, so it has no excitons, no local fields and no transitions that need a phonon. These are the optical run's main settings.

```
ENCUT = 600
NBANDS = 287
ISMEAR = 0
SIGMA = 0.1
METAGGA = R2SCAN
LUSE_VDW = True
BPARAM = 11.95
CPARAM = 0.0093
ICHARG = 11
LOPTICS = True
OMEGAMAX = 120
NEDOS = 12001
CSHIFT = 1e-06
```

#### Convergence

Both meshes are moved off Γ by half a step, along each axis that has more than one point. A point that lies right on a light band's edge gives that edge too much weight, and here the edge is at Γ.

On the 4×4×1 mesh VASP's real part begins with the static tensor:

```
  frequency dependent      REAL DIELECTRIC FUNCTION (independent particle, no local field effects) density-density
     E(ev)        X           Y           Z
    0.000000    6.245070    5.945574    6.121296
```

On the 6×6×2 mesh VASP's real part begins with the static tensor:

```
  frequency dependent      REAL DIELECTRIC FUNCTION (independent particle, no local field effects) density-density
     E(ev)        X           Y           Z
    0.000000    6.084634    6.019917    6.323180
```

| Mesh | Distinct points | Bands | Complete to (eV) | Least direct gap (eV) | ε₁(0) along x | Along y | Along z | Mean |
| --- | --- | --- | --- | --- | --- | --- | --- | --- |
| 4×4×1 | 8 | 300 | 25.1 | 1.945 | 6.246 | 5.943 | 6.119 | 6.103 |
| 6×6×2 | 36 | 300 | 24.63 | 1.766 | 6.082 | 6.017 | 6.322 | 6.140 |

A run is complete up to its top band's lowest level, measured from the valence top. VASP rounds the number of bands up to suit its processors, so two meshes can have unlike numbers. The finer mesh is the one used from here on. As a check, the static limit was also summed directly from the dipoles at the mesh's points, as ε = 1 + (8π e²/V) Σ w r²/ΔE, where r² is the squared dipole as a mean over x, y and z, with e² = 14.400 eV Å, V = 595.14 Å³ and w each point's weight with its spins. That gives 6.140, against 6.143 from VASP. Up to 22 eV, where both runs are complete, this sum is 6.050 on the coarser mesh and 6.088 on the finer. The table shows how this sum and the oscillator strengths build up with the transitions' energy.

| Up to (eV) | ε₁(0) so far | Electrons' worth of strength |
| --- | --- | --- |
| 2 | 1.292 | 0.43 |
| 3 | 2.308 | 3.55 |
| 4 | 4.094 | 12.65 |
| 5 | 4.985 | 20.30 |
| 6 | 5.479 | 26.61 |
| 7 | 5.672 | 30.11 |
| 8 | 5.815 | 33.55 |
| 9 | 5.892 | 35.91 |
| 10 | 5.940 | 37.78 |
| 12 | 5.999 | 40.84 |
| 14 | 6.032 | 43.17 |
| 16 | 6.052 | 45.14 |
| 18 | 6.067 | 47.05 |
| 20 | 6.079 | 48.92 |
| 22 | 6.088 | 50.66 |
| 24 | 6.095 | 52.11 |
| 26 | 6.099 | 53.34 |
| 28 | 6.102 | 54.20 |
| 30 | 6.105 | 55.16 |
| all | 6.140 | 80.63 |

A complete set of bands would give about the cell's 224 electrons, so 143 are missing, all in transitions above 24.63 eV. One electron's strength at the energy ΔE adds (4π e² ħ²/mV)/ΔE² = 2.32 eV²/ΔE² to the static permittivity. So the permittivity here is too low, by at most 143 × 2.32/24.63² = 0.55, and by less as far as those transitions lie higher.

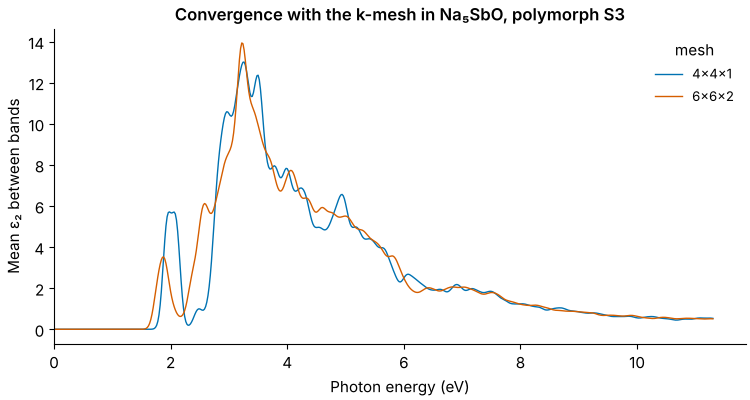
The mean ε₂ of transitions between bands on each k-mesh, as calculated, with no shift and no further smoothing.

#### The gap

The band edges were sought on the finer mesh and in a further run at the held density, at Γ and at the band edges' own points. These are VASP's levels in eV round the gap, where the edges and the least direct gap lie.

```
 k-point     2 :       0.0000    0.0000    0.0000
  band No.  band energies     occupation
    111       1.1562      2.00000
    112       1.3056      2.00000
    113       2.6242      0.00000
    114       3.3385      0.00000
```

So r²SCAN+rVV10 has the valence top at Γ and the conduction bottom at Γ, and its gap is 2.6242 − 1.3056 = 1.319 eV. The least direct gap is 1.319 eV, at Γ.

A semilocal functional tends to make gaps too narrow, so the levels were calculated again in the hybrid HSE06. A gap needs fewer k-points than a spectrum does. It was run at 500 eV on a 3×3×1 mesh, with the band edges' own points added at no weight where the mesh lacks them. r²SCAN was run first with the same settings and no rVV10, to give the starting orbitals and a gap to compare with.

```
 k-point     1 :       0.0000    0.0000    0.0000
  band No.  band energies     occupation
    111       1.1841      2.00000
    112       1.3340      2.00000
    113       2.6837      0.00000
    114       3.3974      0.00000
```

Its gap is 2.6837 − 1.3340 = 1.350 eV, and its least direct gap among these few points 1.350 eV. The hybrid then took these settings and cycles.

```
ENCUT = 500
NBANDS = 132
GGA = PE
LHFCALC = True
HFSCREEN = 0.20787
PRECFOCK = Fast
```

```
       N       E                     dE             d eps       ncg     rms          rms(c)
DAV:   1    -0.981808255219E+02   -0.98181E+02   -0.23345E+00  1848   0.840E+00    0.605E-01
DAV:   2    -0.982184809589E+02   -0.37655E-01   -0.32270E-01  2292   0.350E+00    0.491E-01
DAV:   3    -0.982166550637E+02    0.18259E-02   -0.63738E-03  1476   0.743E-01    0.362E-01
DAV:   4    -0.982145350624E+02    0.21200E-02   -0.21345E-03  1428   0.465E-01    0.259E-01
DAV:   5    -0.982137282810E+02    0.80678E-03   -0.16370E-03  1080   0.455E-01    0.189E-01
DAV:   6    -0.982134544219E+02    0.27386E-03   -0.68846E-04   900   0.441E-01    0.140E-01
DAV:   7    -0.982133298191E+02    0.12460E-03   -0.45281E-04   840   0.474E-01
   1 F= -.98213330E+02 E0= -.98213330E+02  d E =-.553469E-15
```

These are its levels at every point that was run.

```
 k-point     1 :       0.0000    0.0000    0.0000
  band No.  band energies     occupation
    111       0.9357      2.00000
    112       1.1033      2.00000
    113       2.5282      0.00000
    114       3.3472      0.00000
 k-point     2 :       0.3333    0.0000    0.0000
  band No.  band energies     occupation
    111       0.7611      2.00000
    112       0.9119      2.00000
    113       3.6132      0.00000
    114       3.7277      0.00000
 k-point     3 :       0.0000    0.3333    0.0000
  band No.  band energies     occupation
    111       0.8483      2.00000
    112       0.9383      2.00000
    113       3.6401      0.00000
    114       3.7343      0.00000
 k-point     4 :       0.3333    0.3333    0.0000
  band No.  band energies     occupation
    111       0.7641      2.00000
    112       0.8293      2.00000
    113       4.3212      0.00000
    114       4.3541      0.00000
 k-point     5 :      -0.3333    0.3333    0.0000
  band No.  band energies     occupation
    111       0.7482      2.00000
    112       0.8782      2.00000
    113       4.1401      0.00000
    114       4.3127      0.00000
```

The valence top lies at Γ and the conduction bottom at Γ, so the gap is 2.5282 − 1.1033 = 1.425 eV. Among these points the least direct gap is 1.425 eV, at Γ. At the same settings the hybrid thus changes the gap by +0.075 eV. Those settings, with no rVV10, a lower cutoff and fewer points, take the gap from r²SCAN+rVV10's 1.319 to 1.350 eV, which no error bar here covers. Against the gap of the spectrum's own bands, HSE06's lies 1.4249 − 1.3186 = 0.1063 eV higher. Moving all their empty levels up by that puts their least direct gap at 1.319 + 0.106 = 1.42 eV.

For an error bar both were run again on a 2×2×1 mesh. First r²SCAN, then HSE06:

```
 k-point     1 :       0.0000    0.0000    0.0000
  band No.  band energies     occupation
    111       1.2060      2.00000
    112       1.3559      2.00000
    113       2.6924      0.00000
    114       3.4087      0.00000
```

```
 k-point     1 :       0.0000    0.0000    0.0000
  band No.  band energies     occupation
    111       0.9501      2.00000
    112       1.1218      2.00000
    113       2.5550      0.00000
    114       3.3753      0.00000
```

Here the gaps are 2.6924 − 1.3559 = 1.337 eV and 2.5550 − 1.1218 = 1.433 eV, so the hybrid's change is +0.097 eV. HSE06's gaps on the two meshes differ by |1.4249 − 1.4332| = 0.0083 eV.

Heavy atoms' orbitals make up part of the band edges, so r²SCAN was also run with spinors and spin–orbit coupling, self-consistently on a 2×2×1 mesh with the band edges' own points added. Without the coupling it gave edges that are already printed above. These are the edges with it, where each level holds one electron.

```
 k-point     1 :       0.0000    0.0000    0.0000
  band No.  band energies     occupation
    221       1.3380      1.00000
    222       1.3380      1.00000
    223       1.4545      1.00000
    224       1.4545      1.00000
    225       2.6948      0.00000
    226       2.6948      0.00000
    227       3.4093      0.00000
    228       3.4093      0.00000
```

The gap goes from 2.6924 − 1.3559 = 1.337 eV to 2.6948 − 1.4545 = 1.240 eV, a change of -0.096 eV. Added to HSE06's gap, that gives 1.33 eV. The spectrum below leaves the coupling out.

#### Which transitions are allowed

A transition's oscillator strength along an axis is f = ΔE |r|² / (ħ²/2m), with r the dipole between its two states, read from VASP's file WAVEDER. It is added up over degenerate levels, for one spin. ħ²/2m is 3.810 eV Å². Here and below, physical constants are CODATA's. V1 is the highest filled band and C1 the lowest empty one. Here a transition counts as allowed if f reaches 0.05 along some axis, as forbidden if it stays under 0.001, and as weak in between. These are the lowest at the points of the further run, among those from at most the 11 highest filled bands to at most the 7 lowest empty ones, with r²SCAN+rVV10's own energies.

At (0.083, -0.083, 0.25):

| ΔE (eV) | From | To | r² along x, y, z (Å²) | f along x | f along y | f along z | Kind |
| --- | --- | --- | --- | --- | --- | --- | --- |
| 1.766 | V1 (Sb p 79% and O p 17%) | C1 (Na s 36%, Sb s 35% and Sb p 16%) | 5.2323, 0.1034, 2.1050 | 2.4255 | 0.0479 | 0.9758 | allowed |
| 1.919 | V2 (Sb p 78% and O p 18%) | C1 (Na s 36%, Sb s 35% and Sb p 16%) | 0.2768, 4.1414, 1.9765 | 0.1394 | 2.0855 | 0.9953 | allowed |
| 1.954 | V3 (Sb p 81% and O p 13%) | C1 (Na s 36%, Sb s 35% and Sb p 16%) | 0.0220, 0.2857, 0.0000 | 0.0113 | 0.1465 | 0.0000 | allowed |
| 2.009 | V4 (Sb p 78% and O p 15%) | C1 (Na s 36%, Sb s 35% and Sb p 16%) | 0.0056, 0.0784, 0.0453 | 0.0029 | 0.0413 | 0.0239 | weak |
| 2.134 | V1 (Sb p 79% and O p 17%) | C2 (Na s 41%, Na p 30%, Sb d 12% and Sb p 11%) | 0.0011, 0.0958, 0.0009 | 0.0006 | 0.0537 | 0.0005 | allowed |
| 2.224 | V5 (Sb p 74% and O p 11%) | C1 (Na s 36%, Sb s 35% and Sb p 16%) | 0.2084, 0.6061, 0.8587 | 0.1216 | 0.3538 | 0.5011 | allowed |
| 2.246 | V6 (Sb p 63% and O p 29%) | C1 (Na s 36%, Sb s 35% and Sb p 16%) | 0.0111, 0.0237, 0.0004 | 0.0066 | 0.0140 | 0.0002 | weak |
| 2.259 | V1 (Sb p 79% and O p 17%) | C3 (Na s 43%, Na p 26%, Sb p 11% and Sb d 11%) | 0.0151, 0.0337, 0.0293 | 0.0090 | 0.0200 | 0.0174 | weak |
| 2.286 | V2 (Sb p 78% and O p 18%) | C2 (Na s 41%, Na p 30%, Sb d 12% and Sb p 11%) | 0.0034, 0.0616, 0.0129 | 0.0021 | 0.0369 | 0.0077 | weak |
| 2.322 | V3 (Sb p 81% and O p 13%) | C2 (Na s 41%, Na p 30%, Sb d 12% and Sb p 11%) | 0.0000, 0.0047, 0.1655 | 0.0000 | 0.0028 | 0.1009 | allowed |
| 2.377 | V4 (Sb p 78% and O p 15%) | C2 (Na s 41%, Na p 30%, Sb d 12% and Sb p 11%) | 0.0107, 0.1262, 0.0791 | 0.0067 | 0.0787 | 0.0493 | allowed |
| 2.411 | V2 (Sb p 78% and O p 18%) | C3 (Na s 43%, Na p 26%, Sb p 11% and Sb d 11%) | 0.0219, 0.0513, 0.0002 | 0.0139 | 0.0325 | 0.0001 | weak |

At Γ:

| ΔE (eV) | From | To | r² along x, y, z (Å²) | f along x | f along y | f along z | Kind |
| --- | --- | --- | --- | --- | --- | --- | --- |
| 1.319 | V1 (Sb p 77% and O p 20%) | C1 (Na s 48% and Sb s 44%) | 12.0925, 0.0000, 3.8545 | 4.1851 | 0.0000 | 1.3340 | allowed |
| 1.468 | V2 (Sb p 76% and O p 20%) | C1 (Na s 48% and Sb s 44%) | 2.5590, 0.0000, 10.8940 | 0.9860 | 0.0000 | 4.1975 | allowed |
| 1.485 | V3 (Sb p 76% and O p 20%) | C1 (Na s 48% and Sb s 44%) | 0.0000, 13.1237, 0.0000 | 0.0000 | 5.1145 | 0.0000 | allowed |
| 1.509 | V4 (Sb p 85%) | C1 (Na s 48% and Sb s 44%) | 0.0000, 0.0000, 0.0000 | 0.0000 | 0.0000 | 0.0000 | forbidden |
| 1.585 | V5 (Sb p 79% and O p 14%) | C1 (Na s 48% and Sb s 44%) | 0.0000, 0.0000, 0.0000 | 0.0000 | 0.0000 | 0.0000 | forbidden |
| 1.855 | V6 (Sb p 56% and O p 39%) | C1 (Na s 48% and Sb s 44%) | 0.0040, 0.0000, 0.0265 | 0.0020 | 0.0000 | 0.0129 | weak |
| 1.972 | V7 (Sb p 65% and O p 28%) | C1 (Na s 48% and Sb s 44%) | 0.0000, 0.0000, 0.0000 | 0.0000 | 0.0000 | 0.0000 | forbidden |
| 1.991 | V8 (Sb p 48% and O p 45%) | C1 (Na s 48% and Sb s 44%) | 0.0000, 0.0352, 0.0000 | 0.0000 | 0.0184 | 0.0000 | weak |
| 2.033 | V1 (Sb p 77% and O p 20%) | C2 (Na s 47%, Na p 30% and Sb d 12%) | 0.0000, 0.0000, 0.0000 | 0.0000 | 0.0000 | 0.0000 | forbidden |
| 2.050 | V1 (Sb p 77% and O p 20%) | C3 (Na s 47%, Na p 29% and Sb d 12%) | 0.0004, 0.0000, 0.0039 | 0.0002 | 0.0000 | 0.0021 | weak |
| 2.096 | V9 (Sb p 53% and O p 38%) | C1 (Na s 48% and Sb s 44%) | 0.0000, 0.0000, 0.0000 | 0.0000 | 0.0000 | 0.0000 | forbidden |
| 2.182 | V2 (Sb p 76% and O p 20%) | C2 (Na s 47%, Na p 30% and Sb d 12%) | 0.0000, 0.0000, 0.0000 | 0.0000 | 0.0000 | 0.0000 | forbidden |

The lowest transition, at Γ, goes from Sb p 77% and O p 20% to Na s 48% and Sb s 44%. It is allowed, with f = 4.185 along x.

#### The spectrum

These are rows of VASP's imaginary part, every 0.1 eV and then every 0.5, on the 6×6×2 mesh, from just under the gap, before any shift.

```
  frequency dependent IMAGINARY DIELECTRIC FUNCTION (independent particle, no local field effects) density-density
     E(ev)      X         Y         Z
    1.100000    0.000000    0.000000    0.000000
    1.200000    0.000000    0.000000    0.000000
    1.300000    0.000000    0.000000    0.000000
    1.400000    0.000003    0.000001    0.000001
    1.500000    0.002007    0.000461    0.000547
    1.600000    0.161048    0.041230    0.044283
    1.700000    1.848730    0.566188    0.640240
    1.800000    3.901385    1.952604    2.781747
    1.900000    2.887785    3.154383    4.361820
    2.000000    0.762369    2.599157    2.141386
    2.100000    0.157369    1.574972    0.610408
    2.200000    0.478546    0.982260    0.556512
    2.300000    2.921943    0.894227    1.247194
    2.400000    5.020384    1.400768    2.964801
    2.500000    4.800253    4.109703    6.502377
    2.600000    5.165844    6.390143    6.817699
    2.700000    4.518357    5.818097    6.646143
    2.800000    4.404984    7.274026    7.914789
    2.900000    5.254298    8.847738    9.387199
    3.000000    5.281913    9.578980   10.924017
    3.100000    6.868992   10.335593   12.896415
    3.200000   11.148491   13.806920   15.914973
    3.300000   12.422410   12.492413   12.853233
    3.400000   12.382607    9.641816   10.528057
    3.500000   12.162685    7.978281    9.798889
    3.600000   10.700855    7.578703    8.487265
    3.700000    9.351873    7.799459    7.834353
    3.800000    6.958369    7.412883    7.292826
    3.900000    6.653611    6.682708    6.857436
    4.000000    8.514854    6.620568    7.206705
    4.100000    8.999036    6.466611    7.495252
    4.200000    8.397969    5.396666    6.261205
    4.300000    7.448226    5.807818    5.914726
    4.400000    6.441591    6.101833    5.916494
    4.500000    6.224571    5.589096    5.251553
    4.600000    6.509850    6.145366    5.149818
    4.700000    6.414951    5.999230    4.758956
    4.800000    6.334818    5.581094    4.914170
    4.900000    5.940208    5.331013    5.064597
    5.000000    5.982920    5.469408    5.079322
    5.100000    5.453154    5.085690    5.172587
    5.200000    5.015127    4.924815    4.772757
    5.300000    4.409328    4.995351    4.967541
    5.400000    3.930101    4.572977    5.003676
    5.500000    4.055809    4.401756    4.366541
    5.600000    3.776992    4.183130    4.062782
    5.700000    3.505987    3.534036    3.663981
    5.800000    3.601817    3.417976    3.632236
    5.900000    3.315964    3.257892    2.997300
    6.000000    2.673462    2.528140    2.339227
    6.100000    2.018453    2.161374    1.830967
    6.200000    1.734596    1.993079    1.673322
    6.300000    1.875504    1.953071    1.757128
    6.400000    2.177527    2.133552    1.724525
    6.500000    2.156474    2.202427    1.558798
    6.600000    2.058781    2.042912    1.507297
    6.700000    1.994272    2.231883    1.580074
    6.800000    1.928454    2.535401    1.675348
    6.900000    1.881717    2.505977    1.728486
    7.000000    1.839005    2.435036    1.882822
    7.100000    1.805216    2.366095    1.856057
    7.200000    1.715536    2.224932    1.769349
    7.300000    1.664947    1.953212    1.676838
    7.400000    1.698319    1.838794    1.617717
    7.500000    1.870853    1.906914    1.587804
    7.600000    1.838134    1.809753    1.471728
    7.700000    1.547532    1.546984    1.453507
    7.800000    1.378329    1.419492    1.343477
    7.900000    1.315297    1.381408    1.213873
    8.000000    1.286885    1.235977    1.133667
    8.100000    1.244325    1.125538    1.135996
    8.200000    1.186130    1.122128    1.196108
    8.300000    1.091596    1.179664    1.206696
    8.400000    0.933225    1.174928    1.140035
    8.500000    0.875643    1.092757    1.035746
    8.600000    0.881232    0.944721    0.955267
    8.700000    0.846652    0.882768    0.988765
    8.800000    0.800418    0.866213    0.975292
    8.900000    0.751124    0.907763    0.970046
    9.000000    0.683090    0.933524    0.935147
    9.100000    0.686590    0.898635    0.893271
    9.200000    0.685973    0.875011    0.863605
    9.300000    0.640399    0.813864    0.773415
    9.400000    0.593035    0.734422    0.701154
    9.500000    0.580613    0.742461    0.719967
    9.600000    0.558669    0.750259    0.731328
    9.700000    0.523442    0.712015    0.726793
    9.800000    0.509365    0.669695    0.773912
    9.900000    0.536586    0.669863    0.820558
   10.000000    0.522879    0.629965    0.733460
   10.100000    0.481766    0.598653    0.639033
   10.200000    0.454522    0.568395    0.594116
   10.300000    0.468855    0.563834    0.548612
   10.400000    0.490138    0.638705    0.597376
   10.500000    0.465603    0.628260    0.633436
   10.600000    0.429270    0.563997    0.594920
   10.700000    0.432913    0.527308    0.571070
   10.800000    0.472339    0.527494    0.590457
   10.900000    0.506399    0.520282    0.577813
   11.000000    0.524920    0.491209    0.536165
   11.100000    0.525428    0.494124    0.484969
   11.200000    0.536241    0.500485    0.487688
   11.300000    0.505919    0.491212    0.521740
   11.500000    0.476599    0.441538    0.480802
   12.000000    0.448733    0.356495    0.435675
   12.500000    0.393312    0.342637    0.356807
   13.000000    0.311000    0.331679    0.368983
   13.500000    0.281130    0.258569    0.310163
   14.000000    0.283121    0.273519    0.250306
   14.500000    0.240358    0.250324    0.240432
   15.000000    0.236763    0.264944    0.267938
   15.500000    0.216541    0.223187    0.242237
   16.000000    0.240148    0.213279    0.208386
   16.500000    0.239202    0.212484    0.180642
   17.000000    0.209572    0.201072    0.209464
   17.500000    0.233275    0.188516    0.187702
   18.000000    0.199728    0.186486    0.191816
   18.500000    0.185456    0.183024    0.169949
   19.000000    0.166062    0.194102    0.186124
   19.500000    0.166877    0.180429    0.168393
   20.000000    0.179722    0.165056    0.158466
   20.500000    0.157584    0.164869    0.151869
   21.000000    0.164195    0.175651    0.161810
   21.500000    0.133298    0.140976    0.140432
   22.000000    0.119406    0.131300    0.107652
   22.500000    0.126251    0.134206    0.102367
   23.000000    0.120840    0.118071    0.101025
   23.500000    0.100387    0.116098    0.106834
   24.000000    0.101901    0.108601    0.108933
   24.500000    0.102567    0.098137    0.109423
```

Every transition under 30 eV was moved up by the 0.106 eV that brings the gap to HSE06's, with its dipole kept, and ε₁ was found again. That takes the mean static permittivity from 6.14 to 5.99, with principal values from 5.88 to 6.23.

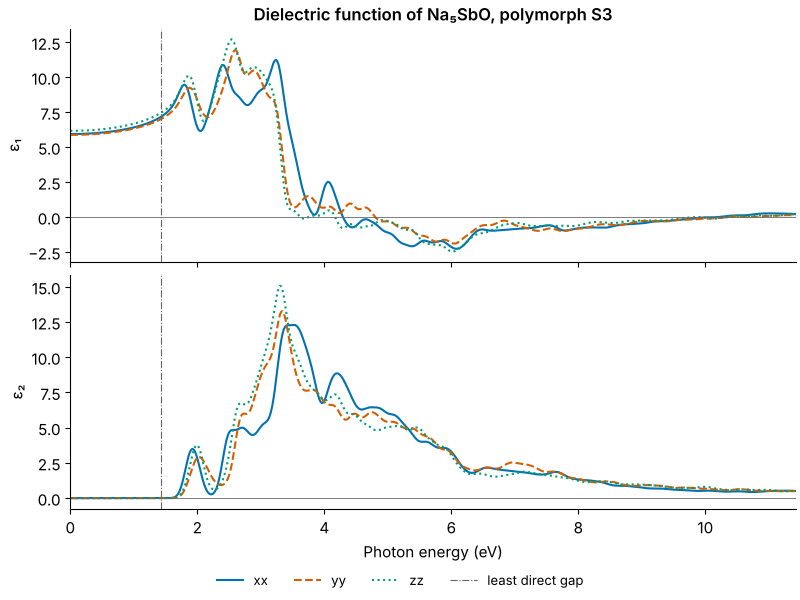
The real (top) and imaginary (bottom) diagonal parts of the dielectric tensor from independent transitions in r²SCAN+rVV10, moved up by 0.11 eV to HSE06's gap, smoothed by 0.05 eV.

The table gives the tensor that results, in the axes above, each value as a mean over 0.02 eV. The complex index is n + ik = √ε, the absorption coefficient is α = 4πk/λ, and the reflectance face on is |(√ε − 1)/(√ε + 1)|². In the table n, k and α are those of the mean of the tensor's diagonal, and R is the mean over its three principal polarisations.

| Energy (eV) | ε₁ xx | ε₁ yy | ε₁ zz | ε₁ xz | ε₂ xx | ε₂ yy | ε₂ zz | ε₂ xz | n | k | α (1/µm) | R (%) |
| --- | --- | --- | --- | --- | --- | --- | --- | --- | --- | --- | --- | --- |
| 0.0 | 5.94 | 5.88 | 6.17 | -0.13 | 0.00 | 0.00 | 0.00 | 0.00 | 2.448 | 0.000 | 0.00 | 17.6 |
| 0.5 | 6.04 | 5.98 | 6.28 | -0.14 | 0.00 | 0.00 | 0.00 | 0.00 | 2.470 | 0.000 | 0.00 | 17.9 |
| 0.6 | 6.09 | 6.03 | 6.33 | -0.14 | 0.00 | 0.00 | 0.00 | 0.00 | 2.480 | 0.000 | 0.00 | 18.1 |
| 0.7 | 6.15 | 6.08 | 6.40 | -0.15 | 0.00 | 0.00 | 0.00 | 0.00 | 2.492 | 0.000 | 0.00 | 18.3 |
| 0.8 | 6.22 | 6.15 | 6.48 | -0.15 | 0.00 | 0.00 | 0.00 | 0.00 | 2.507 | 0.000 | 0.00 | 18.5 |
| 0.9 | 6.31 | 6.23 | 6.57 | -0.16 | 0.00 | 0.00 | 0.00 | 0.00 | 2.524 | 0.000 | 0.00 | 18.7 |
| 1.0 | 6.41 | 6.33 | 6.68 | -0.16 | 0.00 | 0.00 | 0.00 | 0.00 | 2.544 | 0.000 | 0.00 | 19.0 |
| 1.1 | 6.54 | 6.44 | 6.81 | -0.17 | 0.00 | 0.00 | 0.00 | 0.00 | 2.568 | 0.000 | 0.00 | 19.3 |
| 1.2 | 6.68 | 6.58 | 6.96 | -0.19 | 0.00 | 0.00 | 0.00 | 0.00 | 2.596 | 0.000 | 0.00 | 19.7 |
| 1.3 | 6.86 | 6.74 | 7.15 | -0.20 | 0.00 | 0.00 | 0.00 | 0.00 | 2.630 | 0.000 | 0.00 | 20.2 |
| 1.4 | 7.09 | 6.94 | 7.37 | -0.23 | 0.00 | 0.00 | 0.00 | 0.00 | 2.671 | 0.000 | 0.00 | 20.7 |
| 1.5 | 7.39 | 7.19 | 7.67 | -0.27 | 0.00 | 0.00 | 0.00 | 0.00 | 2.723 | 0.000 | 0.00 | 21.4 |
| 1.6 | 7.84 | 7.53 | 8.07 | -0.34 | 0.00 | 0.00 | 0.00 | 0.00 | 2.795 | 0.000 | 0.00 | 22.4 |
| 1.7 | 8.72 | 8.07 | 8.73 | -0.54 | 0.14 | 0.03 | 0.05 | -0.07 | 2.916 | 0.013 | 0.22 | 23.9 |
| 1.8 | 9.83 | 8.96 | 9.84 | -0.62 | 1.71 | 0.48 | 0.65 | -0.66 | 3.093 | 0.152 | 2.78 | 26.3 |
| 1.9 | 8.30 | 9.41 | 10.34 | 0.34 | 3.80 | 1.85 | 2.68 | -0.83 | 3.090 | 0.449 | 8.65 | 27.2 |
| 2.0 | 6.13 | 8.39 | 8.13 | 0.54 | 3.00 | 3.11 | 4.24 | 0.10 | 2.815 | 0.613 | 12.42 | 24.5 |
| 2.1 | 6.23 | 7.22 | 6.48 | -0.17 | 0.89 | 2.66 | 2.27 | 0.42 | 2.605 | 0.372 | 7.92 | 20.8 |
| 2.2 | 7.85 | 7.08 | 7.71 | -0.46 | 0.18 | 1.71 | 0.68 | 0.06 | 2.751 | 0.155 | 3.46 | 22.0 |
| 2.3 | 9.65 | 7.91 | 9.38 | -0.62 | 0.43 | 1.01 | 0.55 | -0.07 | 2.999 | 0.110 | 2.57 | 25.0 |
| 2.4 | 11.35 | 9.12 | 11.02 | -0.71 | 2.68 | 0.87 | 1.18 | -0.95 | 3.249 | 0.242 | 5.90 | 28.2 |
| 2.5 | 9.74 | 10.85 | 12.76 | 0.91 | 5.03 | 1.36 | 2.87 | -0.86 | 3.365 | 0.458 | 11.62 | 30.5 |
| 2.6 | 8.77 | 12.44 | 12.49 | 0.05 | 4.71 | 3.93 | 6.31 | 0.87 | 3.429 | 0.727 | 19.16 | 31.9 |
| 2.7 | 8.39 | 10.53 | 10.22 | -0.97 | 5.14 | 6.34 | 6.82 | -0.50 | 3.254 | 0.937 | 25.65 | 31.3 |
| 2.8 | 7.84 | 10.05 | 10.49 | 0.17 | 4.65 | 5.71 | 6.56 | -0.91 | 3.200 | 0.881 | 25.01 | 30.4 |
| 2.9 | 8.57 | 10.66 | 10.79 | 0.28 | 4.38 | 7.14 | 7.86 | -0.07 | 3.311 | 0.976 | 28.68 | 32.0 |
| 3.0 | 9.14 | 9.84 | 10.49 | -0.22 | 5.17 | 8.75 | 9.30 | -0.26 | 3.341 | 1.158 | 35.21 | 33.7 |
| 3.1 | 9.43 | 8.67 | 9.75 | -0.20 | 5.34 | 9.62 | 10.78 | -0.42 | 3.311 | 1.296 | 40.71 | 34.7 |
| 3.2 | 11.31 | 8.55 | 9.16 | -0.30 | 6.67 | 10.26 | 12.80 | -1.07 | 3.430 | 1.445 | 46.87 | 37.1 |
| 3.3 | 10.98 | 6.62 | 5.34 | 1.17 | 10.97 | 13.65 | 15.89 | -1.70 | 3.403 | 1.984 | 66.35 | 42.2 |
| 3.4 | 7.13 | 1.81 | 0.51 | 2.43 | 12.44 | 12.64 | 13.11 | 0.18 | 2.852 | 2.232 | 76.91 | 43.6 |
| 3.5 | 5.37 | 0.56 | 0.63 | 1.09 | 12.29 | 9.78 | 10.63 | 1.89 | 2.579 | 2.113 | 74.97 | 41.0 |
| 3.6 | 3.02 | 0.87 | 0.05 | -0.48 | 12.16 | 8.05 | 9.82 | 1.60 | 2.388 | 2.096 | 76.46 | 39.7 |
| 3.7 | 1.28 | 1.49 | -0.17 | -1.00 | 10.85 | 7.54 | 8.45 | 0.85 | 2.220 | 2.015 | 75.57 | 38.2 |
| 3.8 | 0.22 | 1.49 | 0.15 | -1.19 | 9.43 | 7.76 | 7.83 | 0.17 | 2.120 | 1.968 | 75.80 | 37.8 |
| 3.9 | 0.18 | 0.78 | 0.07 | -1.01 | 7.09 | 7.50 | 7.40 | -0.39 | 1.960 | 1.870 | 73.92 | 36.4 |
| 4.0 | 2.38 | 0.62 | 0.25 | -0.51 | 6.59 | 6.74 | 6.88 | -0.70 | 1.988 | 1.694 | 68.68 | 32.9 |
| 4.1 | 2.54 | 0.86 | 0.64 | -0.39 | 8.45 | 6.62 | 7.15 | -0.40 | 2.107 | 1.758 | 73.04 | 34.1 |
| 4.2 | 1.13 | 0.24 | -0.33 | -0.50 | 8.99 | 6.48 | 7.50 | -0.78 | 2.001 | 1.912 | 81.41 | 37.0 |
| 4.3 | -0.15 | 0.42 | -0.96 | -0.07 | 8.46 | 5.46 | 6.34 | -0.88 | 1.807 | 1.869 | 81.47 | 36.3 |
| 4.4 | -0.76 | 1.16 | -0.38 | 0.10 | 7.48 | 5.74 | 5.91 | -0.82 | 1.787 | 1.785 | 79.60 | 34.6 |
| 4.5 | -0.67 | 0.56 | -0.73 | 0.34 | 6.47 | 6.10 | 5.95 | -0.79 | 1.717 | 1.798 | 82.01 | 35.3 |
| 4.6 | -0.15 | 0.65 | -0.71 | 0.57 | 6.22 | 5.58 | 5.31 | -0.60 | 1.678 | 1.699 | 79.22 | 33.3 |
| 4.7 | -0.19 | 0.66 | -0.68 | 0.64 | 6.48 | 6.11 | 5.18 | -0.29 | 1.711 | 1.730 | 82.43 | 34.0 |
| 4.8 | -0.45 | -0.05 | -0.46 | 0.48 | 6.43 | 6.06 | 4.74 | -0.07 | 1.649 | 1.743 | 84.77 | 34.4 |
| 4.9 | -0.90 | -0.35 | -0.17 | 0.36 | 6.38 | 5.62 | 4.89 | -0.06 | 1.609 | 1.750 | 86.93 | 34.6 |
| 5.0 | -1.10 | -0.26 | -0.29 | 0.28 | 5.95 | 5.36 | 5.07 | 0.05 | 1.571 | 1.737 | 88.01 | 34.7 |
| 5.1 | -1.33 | -0.48 | -0.41 | -0.01 | 5.97 | 5.47 | 5.08 | -0.02 | 1.552 | 1.775 | 91.73 | 35.7 |
| 5.2 | -1.88 | -0.82 | -0.75 | 0.04 | 5.52 | 5.11 | 5.17 | -0.30 | 1.456 | 1.809 | 95.33 | 37.3 |
| 5.3 | -1.98 | -0.70 | -0.96 | 0.08 | 5.03 | 4.91 | 4.78 | -0.28 | 1.386 | 1.771 | 95.12 | 37.2 |
| 5.4 | -2.16 | -1.02 | -0.85 | 0.10 | 4.45 | 5.02 | 4.95 | -0.62 | 1.351 | 1.780 | 97.41 | 38.1 |
| 5.5 | -1.77 | -1.34 | -1.55 | 0.63 | 3.94 | 4.59 | 5.03 | -0.66 | 1.270 | 1.779 | 99.20 | 38.7 |
| 5.6 | -1.65 | -1.34 | -1.92 | 0.86 | 4.07 | 4.40 | 4.40 | -0.26 | 1.215 | 1.765 | 100.15 | 39.2 |
| 5.7 | -1.87 | -1.69 | -1.95 | 0.74 | 3.80 | 4.21 | 4.06 | 0.07 | 1.137 | 1.768 | 102.16 | 41.0 |
| 5.8 | -1.70 | -1.79 | -1.99 | 0.53 | 3.51 | 3.58 | 3.70 | 0.06 | 1.051 | 1.712 | 100.65 | 41.1 |
| 5.9 | -1.76 | -1.53 | -2.12 | 0.67 | 3.62 | 3.44 | 3.65 | 0.04 | 1.048 | 1.704 | 101.87 | 40.9 |
| 6.0 | -2.17 | -1.88 | -2.54 | 0.68 | 3.34 | 3.27 | 3.04 | 0.33 | 0.922 | 1.746 | 106.19 | 45.7 |
| 6.1 | -2.32 | -1.88 | -2.33 | 0.42 | 2.69 | 2.54 | 2.36 | 0.46 | 0.762 | 1.660 | 102.64 | 48.6 |
| 6.2 | -2.01 | -1.45 | -2.00 | 0.24 | 2.06 | 2.19 | 1.88 | 0.35 | 0.676 | 1.509 | 94.80 | 47.4 |
| 6.3 | -1.47 | -1.16 | -1.50 | 0.26 | 1.75 | 2.02 | 1.67 | 0.26 | 0.671 | 1.351 | 86.26 | 42.5 |
| 6.4 | -0.96 | -0.77 | -1.21 | 0.28 | 1.86 | 1.94 | 1.74 | 0.29 | 0.746 | 1.239 | 80.35 | 35.7 |
| 6.5 | -0.86 | -0.55 | -1.15 | 0.26 | 2.16 | 2.13 | 1.74 | 0.34 | 0.814 | 1.232 | 81.15 | 33.5 |
| 6.6 | -0.98 | -0.59 | -1.02 | 0.19 | 2.16 | 2.20 | 1.57 | 0.37 | 0.804 | 1.229 | 82.19 | 34.0 |
| 6.7 | -0.97 | -0.49 | -0.77 | 0.11 | 2.05 | 2.05 | 1.51 | 0.36 | 0.797 | 1.173 | 79.64 | 31.8 |
| 6.8 | -0.91 | -0.22 | -0.57 | 0.06 | 2.00 | 2.21 | 1.58 | 0.30 | 0.850 | 1.136 | 78.28 | 28.7 |
| 6.9 | -0.88 | -0.31 | -0.49 | 0.08 | 1.94 | 2.52 | 1.67 | 0.26 | 0.883 | 1.158 | 81.00 | 28.5 |
| 7.0 | -0.85 | -0.59 | -0.43 | 0.07 | 1.89 | 2.52 | 1.72 | 0.25 | 0.870 | 1.175 | 83.35 | 29.0 |
| 7.1 | -0.80 | -0.68 | -0.43 | 0.10 | 1.84 | 2.43 | 1.87 | 0.26 | 0.868 | 1.179 | 84.86 | 29.3 |
| 7.2 | -0.79 | -0.81 | -0.60 | 0.06 | 1.80 | 2.38 | 1.87 | 0.33 | 0.841 | 1.200 | 87.55 | 30.8 |
| 7.3 | -0.77 | -0.96 | -0.63 | -0.02 | 1.72 | 2.24 | 1.77 | 0.30 | 0.799 | 1.194 | 88.31 | 31.6 |
| 7.4 | -0.68 | -1.00 | -0.65 | -0.01 | 1.67 | 1.96 | 1.68 | 0.29 | 0.760 | 1.163 | 87.22 | 31.8 |
| 7.5 | -0.58 | -0.82 | -0.60 | -0.06 | 1.69 | 1.83 | 1.62 | 0.30 | 0.766 | 1.120 | 85.11 | 30.0 |
| 7.6 | -0.60 | -0.82 | -0.64 | -0.09 | 1.86 | 1.91 | 1.59 | 0.27 | 0.783 | 1.140 | 87.82 | 30.1 |
| 7.7 | -0.87 | -0.98 | -0.62 | -0.13 | 1.86 | 1.83 | 1.48 | 0.26 | 0.737 | 1.169 | 91.22 | 32.7 |
| 7.8 | -0.99 | -1.02 | -0.62 | -0.18 | 1.57 | 1.56 | 1.46 | 0.22 | 0.665 | 1.148 | 90.79 | 34.7 |
| 7.9 | -0.88 | -0.85 | -0.65 | -0.19 | 1.39 | 1.41 | 1.35 | 0.15 | 0.634 | 1.093 | 87.51 | 34.2 |
| 8.0 | -0.79 | -0.83 | -0.60 | -0.16 | 1.32 | 1.39 | 1.22 | 0.11 | 0.617 | 1.060 | 85.93 | 33.8 |
| 8.1 | -0.74 | -0.80 | -0.49 | -0.16 | 1.29 | 1.25 | 1.13 | 0.10 | 0.600 | 1.018 | 83.59 | 33.1 |
| 8.2 | -0.74 | -0.69 | -0.37 | -0.15 | 1.25 | 1.13 | 1.14 | 0.06 | 0.598 | 0.979 | 81.36 | 31.7 |
| 8.3 | -0.74 | -0.54 | -0.33 | -0.12 | 1.19 | 1.12 | 1.19 | 0.03 | 0.611 | 0.954 | 80.23 | 30.3 |
| 8.4 | -0.76 | -0.50 | -0.39 | -0.10 | 1.10 | 1.18 | 1.21 | 0.05 | 0.607 | 0.959 | 81.61 | 30.7 |
| 8.5 | -0.72 | -0.54 | -0.41 | -0.12 | 0.94 | 1.18 | 1.14 | 0.04 | 0.577 | 0.943 | 81.21 | 31.9 |
| 8.6 | -0.59 | -0.60 | -0.43 | -0.10 | 0.88 | 1.10 | 1.05 | 0.00 | 0.551 | 0.916 | 79.87 | 32.3 |
| 8.7 | -0.52 | -0.55 | -0.32 | -0.05 | 0.88 | 0.95 | 0.96 | 0.00 | 0.535 | 0.868 | 76.50 | 31.2 |
| 8.8 | -0.51 | -0.44 | -0.27 | -0.05 | 0.85 | 0.89 | 0.99 | 0.05 | 0.543 | 0.837 | 74.68 | 29.7 |
| 8.9 | -0.47 | -0.34 | -0.26 | -0.10 | 0.80 | 0.86 | 0.97 | 0.04 | 0.544 | 0.809 | 72.95 | 28.5 |
| 9.0 | -0.45 | -0.28 | -0.24 | -0.09 | 0.76 | 0.90 | 0.97 | 0.00 | 0.552 | 0.793 | 72.30 | 27.7 |
| 9.1 | -0.38 | -0.28 | -0.25 | -0.06 | 0.68 | 0.93 | 0.94 | -0.01 | 0.548 | 0.778 | 71.78 | 27.6 |
| 9.2 | -0.31 | -0.30 | -0.25 | -0.03 | 0.69 | 0.90 | 0.89 | 0.00 | 0.543 | 0.763 | 71.15 | 27.0 |
| 9.3 | -0.29 | -0.29 | -0.24 | -0.03 | 0.68 | 0.88 | 0.86 | 0.03 | 0.539 | 0.750 | 70.68 | 26.6 |
| 9.4 | -0.28 | -0.31 | -0.25 | -0.06 | 0.65 | 0.82 | 0.78 | 0.05 | 0.510 | 0.736 | 70.13 | 27.8 |
| 9.5 | -0.23 | -0.25 | -0.16 | -0.08 | 0.60 | 0.73 | 0.70 | 0.02 | 0.499 | 0.680 | 65.43 | 26.4 |
| 9.6 | -0.19 | -0.18 | -0.08 | -0.06 | 0.58 | 0.74 | 0.72 | 0.00 | 0.524 | 0.649 | 63.15 | 23.8 |
| 9.7 | -0.16 | -0.17 | -0.05 | -0.07 | 0.56 | 0.75 | 0.73 | 0.00 | 0.532 | 0.640 | 62.96 | 23.2 |
| 9.8 | -0.12 | -0.18 | -0.01 | -0.05 | 0.53 | 0.71 | 0.73 | -0.01 | 0.529 | 0.619 | 61.51 | 22.7 |
| 9.9 | -0.05 | -0.13 | 0.02 | -0.05 | 0.51 | 0.67 | 0.77 | -0.01 | 0.545 | 0.594 | 59.59 | 20.9 |
| 10.0 | -0.01 | -0.11 | -0.04 | -0.04 | 0.54 | 0.67 | 0.82 | -0.02 | 0.558 | 0.606 | 61.38 | 20.4 |
| 10.1 | -0.02 | -0.11 | -0.12 | -0.03 | 0.53 | 0.63 | 0.74 | -0.01 | 0.528 | 0.600 | 61.47 | 21.7 |
| 10.2 | 0.00 | -0.07 | -0.09 | -0.05 | 0.48 | 0.60 | 0.64 | -0.01 | 0.513 | 0.562 | 58.08 | 21.2 |
| 10.3 | 0.05 | -0.03 | -0.04 | -0.04 | 0.45 | 0.57 | 0.60 | -0.03 | 0.517 | 0.523 | 54.60 | 19.6 |
| 10.4 | 0.11 | 0.04 | 0.03 | -0.03 | 0.47 | 0.56 | 0.55 | -0.02 | 0.544 | 0.484 | 51.04 | 16.9 |
| 10.5 | 0.12 | 0.07 | 0.11 | -0.03 | 0.49 | 0.63 | 0.59 | -0.03 | 0.581 | 0.492 | 52.32 | 15.3 |
| 10.6 | 0.12 | 0.01 | 0.09 | -0.02 | 0.47 | 0.63 | 0.63 | -0.04 | 0.572 | 0.504 | 54.14 | 16.1 |
| 10.7 | 0.16 | 0.00 | 0.07 | 0.01 | 0.43 | 0.57 | 0.60 | -0.04 | 0.554 | 0.482 | 52.30 | 16.3 |
| 10.8 | 0.22 | 0.04 | 0.11 | 0.03 | 0.43 | 0.53 | 0.57 | -0.03 | 0.569 | 0.449 | 49.15 | 14.6 |
| 10.9 | 0.26 | 0.08 | 0.12 | 0.03 | 0.47 | 0.53 | 0.59 | 0.01 | 0.593 | 0.446 | 49.30 | 13.5 |
| 11.0 | 0.27 | 0.08 | 0.10 | 0.01 | 0.50 | 0.52 | 0.58 | 0.01 | 0.593 | 0.451 | 50.29 | 13.6 |
| 11.1 | 0.26 | 0.10 | 0.09 | 0.01 | 0.52 | 0.49 | 0.54 | 0.01 | 0.588 | 0.441 | 49.60 | 13.6 |
| 11.2 | 0.25 | 0.13 | 0.12 | 0.00 | 0.52 | 0.49 | 0.49 | 0.02 | 0.590 | 0.425 | 48.24 | 13.1 |
| 11.3 | 0.24 | 0.14 | 0.19 | -0.01 | 0.54 | 0.50 | 0.48 | 0.03 | 0.605 | 0.418 | 47.87 | 12.1 |
| 11.4 | 0.22 | 0.13 | 0.20 | -0.02 | 0.51 | 0.49 | 0.52 | 0.03 | 0.601 | 0.423 | 48.88 | 12.4 |
| 11.5 | 0.24 | 0.13 | 0.18 | -0.04 | 0.49 | 0.46 | 0.51 | 0.01 | 0.591 | 0.410 | 47.74 | 12.6 |
| 12.0 | 0.29 | 0.22 | 0.22 | 0.00 | 0.47 | 0.36 | 0.48 | -0.01 | 0.607 | 0.359 | 43.67 | 10.6 |
| 12.5 | 0.33 | 0.32 | 0.29 | -0.01 | 0.38 | 0.35 | 0.34 | 0.00 | 0.627 | 0.283 | 35.82 | 8.1 |
| 13.0 | 0.35 | 0.38 | 0.38 | 0.00 | 0.32 | 0.33 | 0.36 | 0.00 | 0.661 | 0.257 | 33.90 | 6.4 |
| 13.5 | 0.41 | 0.40 | 0.37 | -0.02 | 0.29 | 0.29 | 0.32 | 0.00 | 0.665 | 0.225 | 30.84 | 5.8 |
| 14.0 | 0.47 | 0.46 | 0.42 | 0.00 | 0.29 | 0.27 | 0.27 | 0.00 | 0.697 | 0.197 | 27.88 | 4.5 |
| 14.5 | 0.51 | 0.52 | 0.51 | 0.00 | 0.25 | 0.24 | 0.22 | 0.01 | 0.735 | 0.162 | 23.77 | 3.2 |
| 15.0 | 0.57 | 0.54 | 0.54 | -0.01 | 0.24 | 0.28 | 0.26 | 0.00 | 0.760 | 0.170 | 25.86 | 2.8 |
| 15.5 | 0.58 | 0.54 | 0.55 | -0.01 | 0.23 | 0.23 | 0.25 | 0.00 | 0.763 | 0.155 | 24.41 | 2.6 |
| 16.0 | 0.63 | 0.60 | 0.57 | -0.01 | 0.24 | 0.21 | 0.20 | 0.00 | 0.785 | 0.138 | 22.42 | 2.1 |
| 16.5 | 0.64 | 0.63 | 0.61 | 0.00 | 0.23 | 0.21 | 0.19 | -0.01 | 0.802 | 0.131 | 21.99 | 1.7 |
| 17.0 | 0.64 | 0.65 | 0.65 | 0.00 | 0.21 | 0.19 | 0.20 | 0.01 | 0.813 | 0.125 | 21.52 | 1.5 |
| 17.5 | 0.66 | 0.66 | 0.64 | -0.01 | 0.24 | 0.19 | 0.20 | 0.01 | 0.819 | 0.129 | 22.85 | 1.5 |
| 18.0 | 0.67 | 0.68 | 0.67 | 0.00 | 0.19 | 0.18 | 0.20 | 0.01 | 0.828 | 0.114 | 20.76 | 1.3 |
| 18.5 | 0.68 | 0.69 | 0.68 | -0.01 | 0.19 | 0.19 | 0.17 | 0.00 | 0.834 | 0.110 | 20.64 | 1.2 |
| 19.0 | 0.69 | 0.70 | 0.71 | -0.01 | 0.18 | 0.20 | 0.18 | 0.00 | 0.843 | 0.111 | 21.42 | 1.1 |
| 19.5 | 0.70 | 0.72 | 0.70 | 0.00 | 0.17 | 0.17 | 0.17 | 0.00 | 0.848 | 0.101 | 19.91 | 1.0 |
| 20.0 | 0.73 | 0.70 | 0.72 | 0.00 | 0.18 | 0.18 | 0.16 | 0.00 | 0.851 | 0.103 | 20.81 | 1.0 |
| 20.5 | 0.72 | 0.72 | 0.73 | 0.00 | 0.15 | 0.17 | 0.15 | 0.00 | 0.855 | 0.091 | 18.95 | 0.8 |
| 21.0 | 0.73 | 0.73 | 0.72 | -0.01 | 0.16 | 0.17 | 0.17 | 0.01 | 0.857 | 0.099 | 21.03 | 0.9 |
| 21.5 | 0.72 | 0.72 | 0.73 | -0.01 | 0.14 | 0.14 | 0.14 | 0.00 | 0.854 | 0.080 | 17.36 | 0.8 |
| 22.0 | 0.74 | 0.74 | 0.73 | -0.01 | 0.11 | 0.13 | 0.12 | 0.00 | 0.863 | 0.069 | 15.42 | 0.7 |
| 22.5 | 0.76 | 0.74 | 0.76 | -0.01 | 0.12 | 0.14 | 0.10 | -0.01 | 0.871 | 0.069 | 15.65 | 0.6 |
| 23.0 | 0.76 | 0.75 | 0.77 | 0.00 | 0.12 | 0.12 | 0.10 | 0.00 | 0.874 | 0.065 | 15.12 | 0.6 |
| 23.5 | 0.76 | 0.76 | 0.77 | -0.01 | 0.10 | 0.12 | 0.11 | 0.00 | 0.878 | 0.062 | 14.80 | 0.5 |
| 24.0 | 0.78 | 0.76 | 0.79 | 0.00 | 0.10 | 0.12 | 0.11 | 0.00 | 0.882 | 0.062 | 15.03 | 0.5 |
| 24.5 | 0.79 | 0.77 | 0.78 | -0.01 | 0.10 | 0.09 | 0.11 | 0.00 | 0.884 | 0.056 | 13.98 | 0.5 |

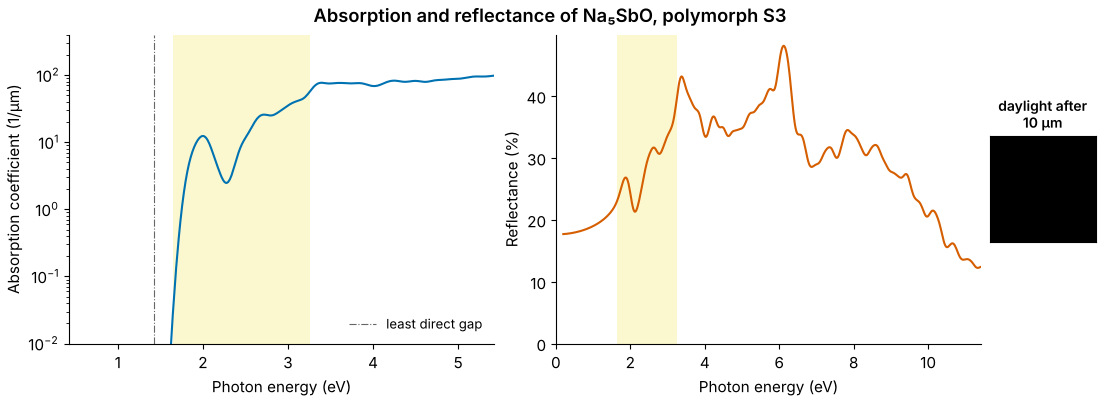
The absorption coefficient of the mean permittivity (left), and the reflectance face on as a mean over polarisations, smoothed by 0.05 eV (middle), moved up by 0.11 eV to HSE06's gap. Yellow marks the visible range. The square is the colour of daylight after 10 µm of the crystal, with no loss to reflection.

Daylight that has passed 10 µm of the crystal has the CIELAB coordinates L* 0, a* 0, b* 0, which is black. With no shift it has L* 0, a* 0, b* 0, which is black. Daylight and the eye are the CIE's standards, D65 and the observer of 1931.

These are the most prominent peaks of the mean ε₂ between bands below 11 eV, after smoothing by 0.1 eV. The shares are those of the transitions within 0.25 eV of each, by the shells on which they start and end.

| Energy (eV) | ε₂ | Largest shares |
| --- | --- | --- |
| 1.98 | 2.63 | Sb p → Na s 26%, Sb p → Sb s 25% and Sb p → Sb p 15% |
| 3.36 | 12.28 | Sb p → Na s 21%, Sb p → Na p 12% and Sb p → Sb p 11% |

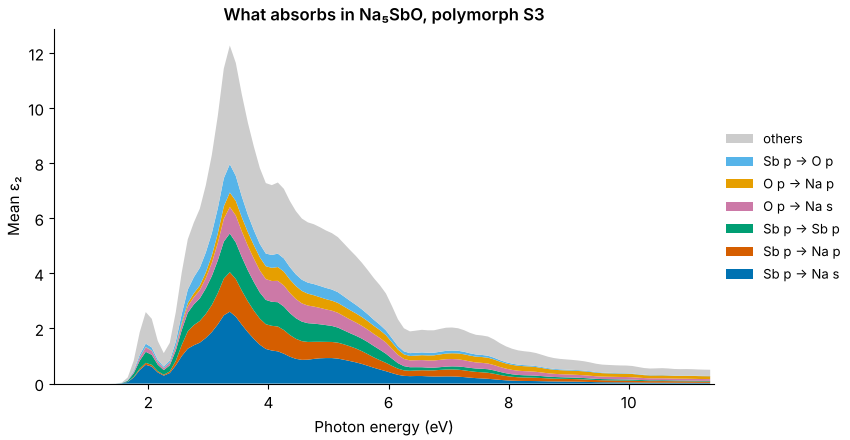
The mean ε₂, moved up by 0.11 eV to HSE06's gap, smoothed by 0.1 eV and split by the shells on which its transitions start and end. The shares are those at the coarser mesh's points, by the states' weights in the atoms' spheres.

#### Energy loss and films

A fast electron loses energy in proportion to −Im(1/ε), which peaks at a plasmon, where ε₁ passes through zero. A peak at which ε₁ stays far from zero comes from transitions between bands, and the main plasmon can lie above the range shown. Local fields, which are left out, move such peaks, and transitions above 30 eV count here only by their static part.

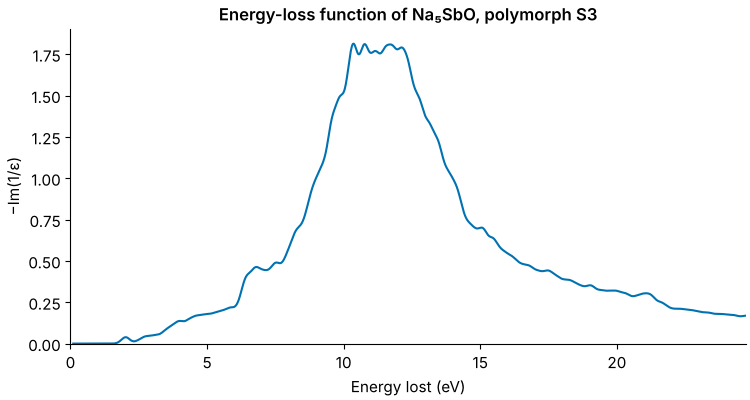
The loss function of the mean permittivity, as fast electrons would see it at small angles, moved up by 0.11 eV to HSE06's gap, smoothed by 0.1 eV.

| Peak (eV) | −Im(1/ε) | ε₁ there | ε₂ there |
| --- | --- | --- | --- |
| 10.36 | 1.81 | 0.03 | 0.53 |

A free-standing film of thickness d passes the share |(1 − r²) e^(iδ) / (1 − r² e^(2iδ))|² of the light, with r = (√ε − 1)/(√ε + 1) and δ = 2π √ε d/λ. The table gives it in %, for the mean permittivity.

| Wavelength (nm) | 50 nm | 200 nm | 1000 nm |
| --- | --- | --- | --- |
| 193 | 2.9 | 0.0 | 0.0 |
| 248 | 1.2 | 0.0 | 0.0 |
| 355 | 1.4 | 0.0 | 0.0 |
| 405 | 7.6 | 0.0 | 0.0 |
| 486 | 22.1 | 2.5 | 0.0 |
| 589 | 33.7 | 14.4 | 0.0 |
| 656 | 26.0 | 12.0 | 0.0 |
| 1064 | 63.4 | 99.1 | 82.2 |
| 1550 | 79.2 | 52.9 | 66.6 |
| 2500 | 91.0 | 51.2 | 99.4 |

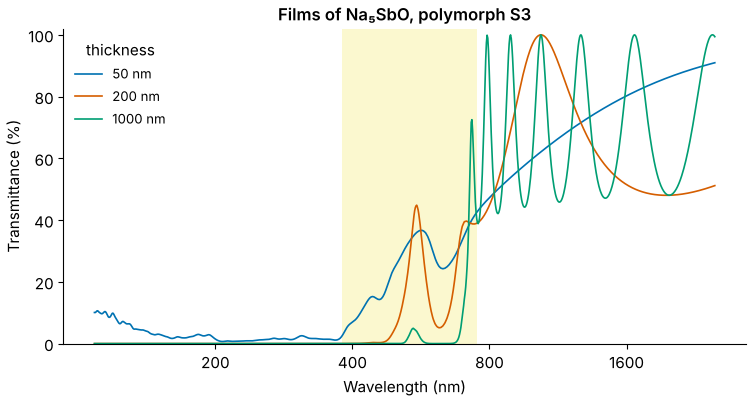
The transmittance of free-standing films of fine grains, with their interference fringes, moved up by 0.11 eV to HSE06's gap. Yellow marks the visible range.

#### Refractive index

Under the gap the principal indices are the roots of the tensor's eigenvalues, and the birefringence is the greatest less the least. The lattice's part, which lowers the index in the infrared, is left out.

| Wavelength (nm) | Least | Middle | Greatest | Mean | Birefringence |
| --- | --- | --- | --- | --- | --- |
| 1064 | 2.555 | 2.557 | 2.645 | 2.586 | 0.089 |
| 1550 | 2.480 | 2.481 | 2.559 | 2.507 | 0.078 |
| 2500 | 2.445 | 2.445 | 2.519 | 2.470 | 0.074 |
| 5000 | 2.429 | 2.430 | 2.501 | 2.453 | 0.072 |

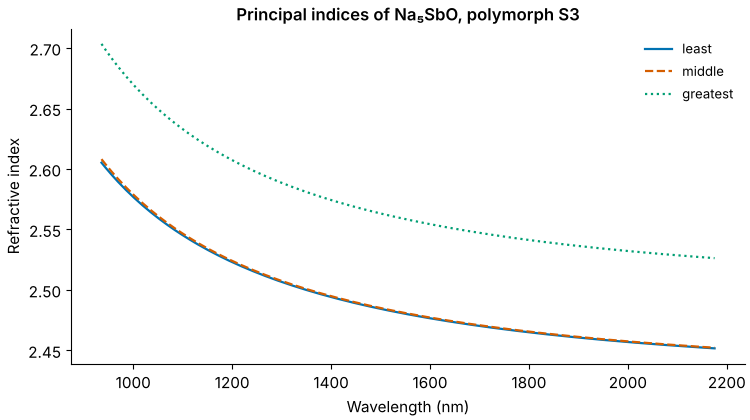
The three principal refractive indices where the crystal doesn't absorb by direct transitions, moved up by 0.11 eV to HSE06's gap. The lattice's part is left out.

Up to 1.07 eV the mean permittivity fits Sellmeier's form n² = 3.0415 + 2.9536 λ²/(λ² − 0.21422), with λ in µm, and misses by 1.4e-04 as a root mean square. From it come the group index, n − λ dn/dλ, and the dispersion of the group velocity, λ³/(2πc²) d²n/dλ². The lattice's part, which turns the dispersion negative in the infrared, is left out.

| Wavelength (nm) | Index | Group index | Dispersion (fs²/mm) |
| --- | --- | --- | --- |
| 1550 | 2.507 | 2.633 | 1161 |
| 2500 | 2.470 | 2.514 | 608 |

#### Excitons

The band structure's run gave the edges' curvatures along x, y and z, as inverse masses in units of the free electron's: 4.105, 0.220, 1.218 for holes and 5.701, 5.827, 6.100 for electrons. Their means are 1.848 and 5.876, so the reduced mass is μ = 1/(1.848 + 5.876) = 0.129. With the electronic permittivity ε = 5.99, the hydrogen model binds an exciton by 13.606 eV × μ/ε² = 49 meV, at a radius of 0.529 Å × ε/μ = 24.5 Å. The model leaves out the masses' anisotropy, and the lattice's own screening, which would lower the binding. kT at 300 K is 25.9 meV.

#### As a solar absorber

A film of thickness d with a mirror behind it absorbs the share 1 − exp(−2αd) of each energy in the standard spectrum AM1.5G (ASTM G173, 1000 W/m²), which gives its short-circuit current J. Its dark current is taken as the emission of a perfect absorber with its gap of 1.4249 eV, without spin–orbit coupling, at 300 K: J₀ = 2πq (kT)³ (x² + 2x + 2) exp(−x)/(h³c²) = 9.96e-19 mA/cm², with q the electron's charge and x the gap over kT. So a weak edge lowers the current, and isn't allowed to raise the open-circuit voltage, V = kT ln(J/J₀ + 1)/q. The efficiency is the greatest power on the diode's curve, J × V × the fill factor, over the sunlight's. All the sunlight above the gap would give 31.9 mA/cm² and 33.1%, which is Shockley and Queisser's limit. Defects, reflection and transport are left out.

| Thickness (nm) | J (mA/cm²) | Share of the light above the gap (%) | V (V) | Fill factor | Efficiency (%) |
| --- | --- | --- | --- | --- | --- |
| 50 | 12.44 | 39 | 1.137 | 0.893 | 12.6 |
| 100 | 16.15 | 51 | 1.144 | 0.894 | 16.5 |
| 200 | 19.06 | 60 | 1.148 | 0.894 | 19.6 |
| 500 | 21.31 | 67 | 1.151 | 0.894 | 21.9 |
| 1000 | 22.18 | 70 | 1.152 | 0.894 | 22.8 |
| 2000 | 22.80 | 72 | 1.152 | 0.894 | 23.5 |
| 5000 | 23.53 | 74 | 1.153 | 0.894 | 24.3 |

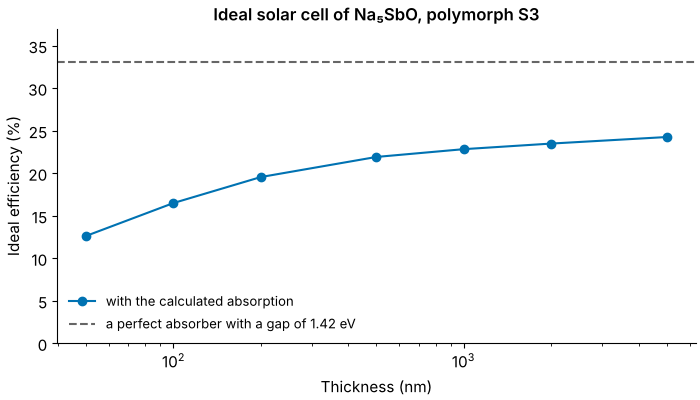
An ideal solar cell's efficiency against the film's thickness, with two passes of the light and a perfect absorber's dark current.

#### Error bars

Each value was found again from the coarser mesh's spectrum, and with the gap raised by its own error bar. Its error bar is the root of the sum of the two changes' squares. That covers the sampling of the Brillouin zone alone. The last column has each value with r²SCAN+rVV10's own gap, and so shows how much it hangs on the functional. Neither covers excitons, local fields or the lattice's motion.

|  | Finer mesh | Coarser mesh | Gap raised by its error bar | ± | With no shift |
| --- | --- | --- | --- | --- | --- |
| Mean electronic permittivity after the shift | 5.995 | 5.959 | 5.984 | 0.038 | 6.140 |
| Least principal permittivity | 5.877 | 5.807 | 5.866 | 0.071 | 6.017 |
| Greatest principal permittivity | 6.228 | 6.162 | 6.216 | 0.066 | 6.384 |
| Mean index at 1064 nm | 2.5856 | 2.5756 | 2.5820 | 0.0106 | 2.6344 |
| Birefringence at 1064 nm without local fields | 0.0893 | 0.1037 | 0.0889 | 0.0144 | 0.0956 |
| Energy at which absorption first reaches 1 per µm (eV) | 1.751 | 1.881 | 1.760 | 0.131 | 1.648 |
| Absorption 0.5 eV above the least direct gap (1/µm) | 10.03 | 3.42 | 10.07 | 6.61 | 9.47 |
| Absorption 1 eV above the least direct gap (1/µm) | 7.36 | 0.97 | 7.39 | 6.40 | 7.02 |
| Ideal solar efficiency of a 500 nm film (%) | 21.92 | 17.69 | 21.84 | 4.22 | 22.67 |
| Ideal solar efficiency of a 2 µm film (%) | 23.49 | 19.30 | 23.41 | 4.19 | 24.26 |
| Solar limit of a perfect absorber with the same gap (%) | 33.09 | 33.09 | 32.97 | 0.11 | 33.40 |
| Reflectance at 589 nm (%) | 20.74 | 34.64 | 20.81 | 13.89 | 22.44 |

The error bar of HSE06's gaps is the 0.0083 eV between its two meshes, and covers the mesh alone.

#### Limits

The shift rests on HSE06. Another hybrid can give another gap, which the error bars don't cover.

Local fields differ between the axes, so they can change the birefringence by far more than its error bar here. A self-consistent response to a field includes them, and this spectrum doesn't.

Gaussians at a few k-points give the absorption just above the edge as separate bumps, and what they spill under the least direct gap is cut from ε₂ but kept in ε₁. So the onset and any thin film's efficiency are rough.



Further known sources of error: the limited number of empty bands.

## Carrier masses of Na5SbO (S3)

The bands are VASP's, in r²SCAN, with a Hubbard U where the polymorph has one.

The values are those of state S3, which stands for the polymorph.

### The bands

The cell, in Å, is the one relaxed in r²SCAN+rVV10, with 28 atoms. Tensors below are in its Cartesian frame, directions in square brackets are the nearest short multiples of its vectors, within 8°, and k-points are fractions of its reciprocal vectors.

```
    1.0104     0.0000    -5.8820
    0.0000    -6.2684     0.0000
  -16.1365     3.1342    -0.0275
```

The density was found in r²SCAN without spin–orbit coupling, in VASP, with plane waves to 500 eV on a 5×4×4 mesh. rVV10, which serves the forces, is left out.

VASP printed these iterations, with the energy, its change and the residuals:

```
       N       E                     dE             d eps       ncg     rms          rms(c)
DAV:   1    -0.223763173462E+03   -0.22376E+03   -0.47930E+00 10200   0.128E+01    0.200E+00
DAV:   2    -0.223630818506E+03    0.13235E+00   -0.53312E-01 15135   0.633E+00    0.750E-01
DAV:   3    -0.223620671269E+03    0.10147E-01   -0.12686E-01 11835   0.150E+00    0.591E-01
DAV:   4    -0.223619997167E+03    0.67410E-03   -0.21701E-02 13860   0.114E+00    0.429E-01
DAV:   5    -0.223616733996E+03    0.32632E-02   -0.21432E-02 12495   0.907E-01    0.220E-01
DAV:   6    -0.223615112299E+03    0.16217E-02   -0.46858E-03 11940   0.382E-01    0.122E-01
DAV:   7    -0.223614620548E+03    0.49175E-03   -0.29889E-03  9810   0.243E-01    0.667E-02
DAV:   8    -0.223614376757E+03    0.24379E-03   -0.40711E-04  8640   0.172E-01    0.196E-02
DAV:   9    -0.223614280395E+03    0.96362E-04   -0.60834E-05  5760   0.794E-02    0.753E-03
DAV:  10    -0.223614245155E+03    0.35240E-04   -0.32936E-05  5265   0.133E-01    0.469E-03
DAV:  11    -0.223614246020E+03   -0.86442E-06   -0.23861E-05  4725   0.656E-02
   1 F= -.22361425E+03 E0= -.22361425E+03  d E =-.101509E-13
```

Transport needs the bands' slopes within a few kT of each edge, which a uniform mesh smooths over where a valley is narrow. So the levels were found on an 8×8×8 mesh, and its spacing was then halved, up to three times, wherever a band bends sharply near an edge. That gave 155 distinct k-points, 150 of them on the uniform mesh. 12 valence and 4 conduction bands come within 1.2 eV of the edges, and BoltzTraP2 fitted each by a Fourier series that reaches 235 Å in real space. The density, the levels and the fit took 1175 s on 60 CPUs (Intel Xeon).

These are the levels in eV that VASP returned at those k-points, beginning with the nearest to either edge. V1 is the highest valence level and C1 the lowest conduction level.

| k | V3 | V2 | V1 | C1 | C2 | C3 |
| --- | --- | --- | --- | --- | --- | --- |
| (0, 0, 0) | 1.1606 | 1.1780 | 1.3276 | 2.6805 | 3.3947 | 3.4114 |
| (0, 0.062, 0) | 1.1338 | 1.1723 | 1.3228 | 2.7672 | 3.4302 | 3.4502 |
| (0, 0, 0.062) | 1.1601 | 1.1740 | 1.3194 | 2.6936 | 3.3829 | 3.4188 |
| (0.062, 0, 0) | 1.1214 | 1.1526 | 1.3099 | 2.7793 | 3.4361 | 3.4630 |
| (0, 0.125, 0) | 1.1169 | 1.1556 | 1.3085 | 2.9819 | 3.5320 | 3.5476 |
| (0.125, 0, 0.125) | 1.0827 | 1.1244 | 1.3039 | 3.0722 | 3.4864 | 3.6312 |
| (0.062, 0.062, −0.062) | 1.1156 | 1.1628 | 1.3024 | 2.8539 | 3.4813 | 3.4967 |
| (0, 0, 0.125) | 1.1583 | 1.1616 | 1.2983 | 2.7317 | 3.3631 | 3.4263 |
| (0.125, 0, 0.25) | 1.1031 | 1.1164 | 1.2902 | 3.1854 | 3.4410 | 3.6566 |
| (0, 0.125, 0.125) | 1.1268 | 1.1551 | 1.2887 | 3.0475 | 3.5071 | 3.5425 |
| (0.125, 0, 0) | 1.0721 | 1.1289 | 1.2879 | 3.0162 | 3.5364 | 3.5928 |
| (0.062, 0, −0.062) | 1.1288 | 1.1526 | 1.2850 | 2.7830 | 3.4371 | 3.4618 |
| (0.125, 0.125, 0) | 1.0672 | 1.1380 | 1.2848 | 3.2620 | 3.6856 | 3.7552 |
| (0.125, 0.125, 0.125) | 1.0809 | 1.1330 | 1.2847 | 3.3334 | 3.6420 | 3.7701 |
| (0.125, 0.125, −0.125) | 1.0671 | 1.1395 | 1.2667 | 3.2402 | 3.7152 | 3.7367 |
| (0.125, 0.125, 0.25) | 1.1007 | 1.1248 | 1.2656 | 3.4450 | 3.6034 | 3.7597 |
| (0, 0.125, 0.25) | 1.1408 | 1.1578 | 1.2574 | 3.1642 | 3.4786 | 3.5309 |
| (0.125, 0, 0.375) | 1.1084 | 1.1238 | 1.2563 | 3.3333 | 3.4061 | 3.5731 |
| (0, 0, 0.25) | 1.1517 | 1.1573 | 1.2515 | 2.8660 | 3.3220 | 3.4291 |
| (0.25, 0, 0.25) | 1.0287 | 1.0832 | 1.2508 | 3.5356 | 3.7254 | 3.8497 |
| (0.25, 0, 0.125) | 1.0357 | 1.0475 | 1.2465 | 3.5272 | 3.7532 | 3.7989 |
| (0.125, 0, −0.125) | 1.0844 | 1.1288 | 1.2432 | 3.0276 | 3.5342 | 3.5920 |
| (0.125, 0.125, −0.25) | 1.0890 | 1.1387 | 1.2366 | 3.2695 | 3.6828 | 3.7561 |
| (0, 0.25, −0.125) | 1.0530 | 1.0897 | 1.2365 | 3.4986 | 3.7605 | 3.7667 |
| (0, 0.25, 0) | 1.0779 | 1.0911 | 1.2361 | 3.5052 | 3.7526 | 3.7699 |
| (0, 0.25, 0.125) | 1.0943 | 1.1195 | 1.2349 | 3.5226 | 3.7329 | 3.7789 |
| (0.25, 0, 0.375) | 1.0243 | 1.1086 | 1.2339 | 3.5581 | 3.7029 | 3.8571 |
| (0, 0.25, 0.25) | 1.0976 | 1.1511 | 1.2334 | 3.5427 | 3.7104 | 3.7928 |
| (0, 0.25, 0.375) | 1.0989 | 1.1628 | 1.2326 | 3.5524 | 3.6996 | 3.8016 |
| (0.125, 0.125, 0.375) | 1.1167 | 1.1297 | 1.2315 | 3.5510 | 3.5799 | 3.6637 |
| (0.25, 0.125, 0.125) | 1.0328 | 1.0707 | 1.2281 | 3.7338 | 3.9101 | 3.9687 |
| (0, 0.125, 0.375) | 1.1419 | 1.1774 | 1.2256 | 3.3048 | 3.4441 | 3.5224 |
| (0.25, 0, 0) | 1.0054 | 1.0410 | 1.2253 | 3.5368 | 3.7421 | 3.7843 |
| (0, 0, 0.375) | 1.1429 | 1.1709 | 1.2251 | 3.0452 | 3.2894 | 3.4220 |
| (0.25, 0.125, 0.25) | 1.0369 | 1.0795 | 1.2238 | 3.7415 | 3.8849 | 4.0023 |
| (0.125, 0.25, −0.25) | 1.0424 | 1.0944 | 1.2155 | 3.6984 | 4.0063 | 4.0258 |
| (0.25, 0.125, 0) | 1.0028 | 1.0766 | 1.2154 | 3.7309 | 3.9153 | 3.9554 |
| (0.125, 0.25, −0.125) | 1.0385 | 1.1015 | 1.2153 | 3.7066 | 4.0042 | 4.0242 |
| (0, 0, 0.5) | 1.1378 | 1.1793 | 1.2146 | 3.2039 | 3.2468 | 3.3432 |
| (0.125, 0.25, 0) | 1.0659 | 1.1070 | 1.2143 | 3.7304 | 3.9838 | 4.0193 |
| (0.125, 0.25, −0.375) | 1.0710 | 1.1011 | 1.2133 | 3.7080 | 3.9912 | 4.0240 |
| (0.125, 0, 0.5) | 1.1081 | 1.1415 | 1.2122 | 3.3403 | 3.4625 | 3.5006 |
| (0.125, 0.25, 0.125) | 1.0880 | 1.1149 | 1.2122 | 3.7627 | 3.9495 | 4.0135 |
| (0.125, 0.25, 0.5) | 1.0664 | 1.1309 | 1.2079 | 3.7341 | 3.9634 | 4.0194 |
| (0, 0.375, 0.25) | 1.0172 | 1.0746 | 1.2074 | 3.6543 | 3.8442 | 3.9727 |
| (0.125, 0.25, 0.25) | 1.0820 | 1.1370 | 1.2074 | 3.7846 | 3.9206 | 4.0113 |
| (0.125, 0.25, 0.375) | 1.0655 | 1.1470 | 1.2036 | 3.7684 | 3.9309 | 4.0141 |
| (0.125, 0.125, −0.375) | 1.1241 | 1.1411 | 1.2031 | 3.3436 | 3.6488 | 3.7568 |
| (0.25, 0.125, 0.375) | 1.0380 | 1.0975 | 1.2012 | 3.7477 | 3.8785 | 3.9931 |
| (0.375, 0, 0.375) | 0.9210 | 1.0477 | 1.1998 | 3.6024 | 3.8225 | 3.9356 |
| (0.25, 0, 0.5) | 1.0273 | 1.1266 | 1.1956 | 3.5846 | 3.6988 | 3.8045 |
| (0.25, 0, −0.125) | 1.0051 | 1.0427 | 1.1956 | 3.5622 | 3.7104 | 3.7852 |
| (0.125, 0.125, 0.5) | 1.1249 | 1.1575 | 1.1921 | 3.4486 | 3.6304 | 3.7128 |
| (0.125, 0, −0.25) | 1.1196 | 1.1241 | 1.1919 | 3.1006 | 3.4896 | 3.6147 |
| (0.25, 0.125, −0.125) | 0.9914 | 1.0824 | 1.1910 | 3.7339 | 3.8941 | 3.9707 |
| (0.375, 0, 0.25) | 0.9210 | 1.0494 | 1.1882 | 3.6101 | 3.7944 | 3.9779 |
| (0.375, 0, 0.5) | 0.9227 | 1.0435 | 1.1871 | 3.6209 | 3.8394 | 3.9033 |
| (0, 0.375, 0.125) | 1.0106 | 1.0755 | 1.1868 | 3.6805 | 3.8327 | 3.9754 |
| (0.5, 0, 0.5) | 0.8600 | 0.9707 | 1.1818 | 3.6761 | 3.8342 | 3.8760 |
| (0.125, 0.375, 0.375) | 0.9689 | 1.0781 | 1.1730 | 3.8881 | 4.0665 | 4.2320 |
| (0.5, 0, 0.375) | 0.8588 | 0.9763 | 1.1689 | 3.6840 | 3.8261 | 3.8750 |
| (0.125, 0.375, 0.5) | 0.9751 | 1.0702 | 1.1675 | 3.9171 | 4.0578 | 4.1994 |
| (0.25, 0, −0.25) | 1.0404 | 1.0710 | 1.1668 | 3.5913 | 3.7004 | 3.7665 |
| (0.125, 0, −0.375) | 1.1159 | 1.1588 | 1.1658 | 3.2168 | 3.4591 | 3.5970 |
| (0.125, 0.375, 0.25) | 0.9803 | 1.0814 | 1.1655 | 3.8833 | 4.0763 | 4.2073 |
| (0.375, 0.125, 0.25) | 0.9270 | 1.0267 | 1.1648 | 3.7845 | 3.9701 | 4.1109 |
| (0.25, 0.125, 0.5) | 1.0540 | 1.1148 | 1.1634 | 3.7478 | 3.8946 | 3.9584 |
| (0.25, 0.125, −0.25) | 1.0367 | 1.0889 | 1.1624 | 3.7398 | 3.8901 | 3.9660 |
| (0.375, 0.125, 0.375) | 0.9229 | 1.0252 | 1.1622 | 3.7871 | 3.9975 | 4.0802 |
| (0.25, 0.25, −0.125) | 1.0033 | 1.0824 | 1.1588 | 4.0895 | 4.3198 | 4.3994 |
| (0.25, 0.25, 0) | 1.0216 | 1.0785 | 1.1583 | 4.1352 | 4.2687 | 4.3615 |
| (0.25, 0.25, −0.25) | 1.0118 | 1.0755 | 1.1574 | 4.0549 | 4.3444 | 4.4191 |
| (0.375, 0, 0.125) | 0.9226 | 1.0413 | 1.1572 | 3.6422 | 3.7699 | 4.0139 |
| (0.25, 0.25, 0.125) | 1.0466 | 1.0603 | 1.1564 | 4.1592 | 4.2342 | 4.3423 |
| (0.375, 0, −0.375) | 0.9247 | 1.0438 | 1.1503 | 3.6601 | 3.8309 | 3.8844 |
| (0.375, 0.125, 0.125) | 0.9444 | 1.0238 | 1.1503 | 3.8037 | 3.9440 | 4.1460 |
| (0, 0.5, 0) | 0.9430 | 1.0149 | 1.1494 | 3.7415 | 3.8633 | 3.9742 |
| (0.125, 0.375, −0.375) | 0.9971 | 1.0609 | 1.1494 | 3.9656 | 4.0560 | 4.1394 |
| (0, 0.375, 0) | 1.0016 | 1.0757 | 1.1488 | 3.7263 | 3.8219 | 3.9414 |
| (0.25, 0.25, −0.375) | 1.0388 | 1.0710 | 1.1487 | 4.0384 | 4.3472 | 4.3899 |
| (0.25, 0.25, 0.25) | 1.0371 | 1.0717 | 1.1476 | 4.1146 | 4.2733 | 4.3377 |
| (0, 0.5, 0.125) | 0.9440 | 1.0153 | 1.1470 | 3.7420 | 3.8737 | 3.9457 |
| (0.25, 0, −0.375) | 1.0345 | 1.1369 | 1.1462 | 3.5997 | 3.7105 | 3.7562 |
| (0.125, 0.375, 0.125) | 0.9995 | 1.0795 | 1.1457 | 3.9023 | 4.0790 | 4.1978 |
| (0, 0.5, 0.25) | 0.9467 | 1.0158 | 1.1444 | 3.7425 | 3.8978 | 3.9099 |
| (0.375, 0.125, 0.5) | 0.9437 | 1.0225 | 1.1433 | 3.8106 | 4.0067 | 4.0644 |
| (0.5, 0.125, 0.375) | 0.8454 | 0.9654 | 1.1393 | 3.8611 | 3.9661 | 4.0254 |
| (0.25, 0.125, −0.375) | 1.0602 | 1.1167 | 1.1368 | 3.7446 | 3.9028 | 3.9465 |
| (0.25, 0.25, 0.5) | 1.0458 | 1.0868 | 1.1337 | 4.0432 | 4.3334 | 4.3707 |
| (0.25, 0.25, 0.375) | 1.0373 | 1.0919 | 1.1324 | 4.0697 | 4.3115 | 4.3506 |
| (0.5, 0, 0.25) | 0.8879 | 0.9900 | 1.1324 | 3.7034 | 3.8021 | 3.8846 |
| (0.5, 0.125, 0.25) | 0.8890 | 0.9724 | 1.1229 | 3.8699 | 3.9452 | 4.0302 |
| (0.375, 0.125, 0) | 0.9595 | 1.0199 | 1.1213 | 3.8408 | 3.9265 | 4.1477 |
| (0.125, 0.375, −0.25) | 1.0337 | 1.0539 | 1.1212 | 4.0095 | 4.0685 | 4.0910 |
| (0.25, 0.375, −0.375) | 0.9706 | 1.0276 | 1.1177 | 4.2420 | 4.3580 | 4.5233 |
| (0.375, 0, 0) | 0.9423 | 1.0177 | 1.1176 | 3.6902 | 3.7552 | 3.9652 |
| (0.125, 0.5, 0) | 0.9420 | 1.0465 | 1.1165 | 3.9654 | 4.0898 | 4.1756 |
| (0.125, 0.375, 0) | 1.0260 | 1.0770 | 1.1154 | 3.9408 | 4.0711 | 4.1985 |
| (0.125, 0.5, 0.375) | 0.9636 | 1.0456 | 1.1137 | 3.9669 | 4.0825 | 4.2050 |
| (0.125, 0.5, 0.125) | 0.9520 | 1.0524 | 1.1134 | 3.9677 | 4.1025 | 4.1417 |
| (0.375, 0.125, −0.375) | 0.9648 | 1.0268 | 1.1112 | 3.8481 | 3.9924 | 4.0481 |
| (0.25, 0.375, −0.25) | 0.9806 | 1.0303 | 1.1104 | 4.2662 | 4.3699 | 4.5132 |
| (0.125, 0.5, 0.25) | 0.9670 | 1.0523 | 1.1103 | 3.9691 | 4.0900 | 4.1641 |
| (0.25, 0.375, 0.5) | 0.9851 | 1.0348 | 1.1096 | 4.2329 | 4.3800 | 4.5017 |
| (0, 0.375, −0.25) | 1.0043 | 1.0691 | 1.1080 | 3.7700 | 3.8305 | 3.8828 |
| (0.375, 0.25, 0.125) | 0.9677 | 0.9916 | 1.0973 | 4.1653 | 4.3129 | 4.4322 |
| (0.375, 0, −0.25) | 0.9259 | 1.0508 | 1.0969 | 3.7029 | 3.8082 | 3.8714 |
| (0.375, 0.25, 0) | 0.9702 | 1.0034 | 1.0959 | 4.2000 | 4.2833 | 4.4286 |
| (0.375, 0.25, −0.125) | 0.9666 | 1.0147 | 1.0928 | 4.2139 | 4.2822 | 4.3547 |
| (0.25, 0.375, 0.375) | 0.9925 | 1.0481 | 1.0924 | 4.2447 | 4.4167 | 4.4766 |
| (0.375, 0.25, −0.25) | 0.9730 | 1.0103 | 1.0921 | 4.1934 | 4.2817 | 4.3389 |
| (0.125, 0.375, −0.125) | 1.0462 | 1.0751 | 1.0918 | 3.9891 | 4.0623 | 4.1420 |
| (0.5, 0.125, 0.125) | 0.9378 | 0.9820 | 1.0915 | 3.8808 | 3.9206 | 4.0461 |
| (0.375, 0.25, 0.25) | 0.9708 | 0.9943 | 1.0895 | 4.1381 | 4.3389 | 4.4177 |
| (0.25, 0.375, −0.125) | 1.0032 | 1.0401 | 1.0871 | 4.2963 | 4.4193 | 4.4654 |
| (0.375, 0.25, −0.375) | 0.9838 | 1.0055 | 1.0856 | 4.1604 | 4.2760 | 4.3821 |
| (0.375, 0, −0.125) | 0.9750 | 1.0159 | 1.0847 | 3.7225 | 3.7671 | 3.9017 |
| (0.375, 0.125, −0.125) | 0.9751 | 1.0333 | 1.0842 | 3.8824 | 3.9236 | 4.0872 |
| (0.375, 0.375, −0.375) | 0.9789 | 0.9949 | 1.0817 | 4.1481 | 4.3340 | 4.5926 |
| (0.375, 0.375, −0.25) | 0.9780 | 0.9975 | 1.0816 | 4.1949 | 4.3497 | 4.5054 |
| (0.5, 0, 0.125) | 0.9478 | 1.0035 | 1.0784 | 3.7258 | 3.7740 | 3.9090 |
| (0.375, 0.25, 0.375) | 0.9898 | 0.9996 | 1.0763 | 4.1264 | 4.3369 | 4.4099 |
| (0.25, 0.375, 0.25) | 0.9944 | 1.0580 | 1.0742 | 4.2779 | 4.4053 | 4.5069 |
| (0.375, 0.25, 0.5) | 0.9895 | 1.0086 | 1.0742 | 4.1341 | 4.3034 | 4.4189 |
| (0.375, 0.125, −0.25) | 0.9764 | 1.0484 | 1.0710 | 3.8815 | 3.9596 | 4.0438 |
| (0.375, 0.375, −0.125) | 0.9784 | 1.0057 | 1.0704 | 4.2681 | 4.3708 | 4.4574 |
| (0.25, 0.5, 0.125) | 0.9473 | 1.0147 | 1.0695 | 4.3177 | 4.3989 | 4.4545 |
| (0.375, 0.375, 0.5) | 0.9828 | 0.9981 | 1.0685 | 4.1382 | 4.3452 | 4.5720 |
| (0.5, 0.25, 0.125) | 0.9275 | 0.9511 | 1.0656 | 4.1516 | 4.2733 | 4.3276 |
| (0.25, 0.5, 0) | 0.9585 | 1.0124 | 1.0643 | 4.3243 | 4.4026 | 4.4507 |
| (0.25, 0.375, 0.125) | 1.0091 | 1.0514 | 1.0641 | 4.3292 | 4.3684 | 4.5482 |
| (0.25, 0.5, 0.25) | 0.9653 | 1.0194 | 1.0626 | 4.3282 | 4.3982 | 4.4415 |
| (0.25, 0.375, 0) | 1.0268 | 1.0420 | 1.0621 | 4.3296 | 4.3957 | 4.4983 |
| (0.5, 0.25, 0) | 0.9382 | 0.9629 | 1.0614 | 4.1663 | 4.2380 | 4.3368 |
| (0.5, 0.25, 0.25) | 0.9112 | 0.9558 | 1.0606 | 4.1485 | 4.2905 | 4.3288 |
| (0.5, 0.25, 0.375) | 0.9069 | 0.9585 | 1.0559 | 4.1489 | 4.2936 | 4.3368 |
| (0.25, 0.5, 0.375) | 0.9753 | 1.0187 | 1.0557 | 4.3367 | 4.4002 | 4.4372 |
| (0.5, 0.25, −0.125) | 0.9343 | 0.9790 | 1.0552 | 4.1905 | 4.2043 | 4.3421 |
| (0.375, 0.375, 0) | 0.9710 | 1.0172 | 1.0548 | 4.3262 | 4.3462 | 4.5122 |
| (0.5, 0.375, −0.25) | 0.9733 | 0.9841 | 1.0537 | 4.2883 | 4.3120 | 4.4238 |
| (0.375, 0.5, 0.125) | 0.9751 | 0.9902 | 1.0508 | 4.2332 | 4.3278 | 4.4762 |
| (0.5, 0.375, 0) | 0.9747 | 0.9770 | 1.0501 | 4.2407 | 4.2833 | 4.5090 |
| (0.5, 0.125, 0) | 0.9885 | 0.9893 | 1.0493 | 3.8883 | 3.9040 | 4.0682 |
| (0.375, 0.375, 0.375) | 0.9849 | 1.0047 | 1.0485 | 4.1650 | 4.3674 | 4.5187 |
| (0.375, 0.5, 0.25) | 0.9761 | 0.9921 | 1.0476 | 4.2629 | 4.3100 | 4.4468 |
| (0.375, 0.5, 0) | 0.9877 | 0.9910 | 1.0466 | 4.2167 | 4.3354 | 4.5795 |
| (0.375, 0.5, 0.375) | 0.9864 | 0.9958 | 1.0427 | 4.2347 | 4.3304 | 4.5071 |
| (0.375, 0.375, 0.125) | 0.9537 | 1.0278 | 1.0382 | 4.2789 | 4.3737 | 4.5107 |
| (0.5, 0.375, 0.125) | 0.9659 | 0.9797 | 1.0373 | 4.2104 | 4.2671 | 4.4979 |
| (0.375, 0.375, 0.25) | 0.9676 | 1.0197 | 1.0357 | 4.2185 | 4.3784 | 4.4929 |
| (0.5, 0.5, 0) | 0.9932 | 1.0058 | 1.0314 | 4.2482 | 4.2493 | 4.5245 |
| (0.5, 0.5, 0.125) | 0.9924 | 1.0025 | 1.0309 | 4.2534 | 4.2741 | 4.4345 |
| (0.5, 0.5, 0.25) | 0.9875 | 1.0020 | 1.0301 | 4.2772 | 4.2896 | 4.3785 |
| (0.5, 0, 0) | 1.0049 | 1.0072 | 1.0243 | 3.7433 | 3.7537 | 3.9270 |
| (0.5, 0.375, 0.25) | 0.9653 | 0.9807 | 1.0162 | 4.2070 | 4.2523 | 4.4713 |

BoltzTraP2 returned 1.3276 eV for the valence band's top and 2.6805 eV for the conduction band's bottom. Their difference is a gap of 1.353 eV, against 1.318 eV in the run that relaxed the cell, which had rVV10 and other settings. A semilocal gap is too narrow, and a hybrid functional widens it by mixing in exact exchange. In separate runs in our DFT code, the dielectric-dependent hybrid of r²SCAN made this state's gap 0.726 eV wider than r²SCAN did, so for transport the two sides were moved that much further apart. That matters only for carriers that heat excites across it, and leaves the masses as they are.

A series can swing between its points, so 28 further k-points beside the edges were calculated and kept out of the fit:

| k | V1 calculated | V1 fitted | C1 calculated | C1 fitted |
| --- | --- | --- | --- | --- |
| (0.004, −0.009, −0.005) | 1.3270 | 1.3269 | 2.6828 | 2.6830 |
| (−0.02, −0.007, 0.014) | 1.3235 | 1.3232 | 2.6917 | 2.6922 |
| (−0.012, 0.024, −0.035) | 1.3268 | 1.3260 | 2.6997 | 2.7002 |
| (−0.051, 0.044, 0.028) | 1.2998 | 1.3003 | 2.7901 | 2.7906 |
| (0.004, −0.009, 0.12) | 1.3050 | 1.3039 | 2.7271 | 2.7271 |
| (−0.02, −0.007, 0.139) | 1.2733 | 1.2824 | 2.7452 | 2.7448 |
| (−0.012, 0.024, 0.09) | 1.2997 | 1.3019 | 2.7279 | 2.7276 |
| (−0.051, 0.044, 0.153) | 1.2369 | 1.2529 | 2.8556 | 2.8526 |
| (0.004, −0.009, 0.245) | 1.2588 | 1.2574 | 2.8567 | 2.8572 |
| (−0.02, −0.007, 0.264) | 1.2239 | 1.2355 | 2.8790 | 2.8778 |
| (−0.012, 0.024, 0.215) | 1.2468 | 1.2538 | 2.8441 | 2.8436 |
| (−0.051, 0.044, 0.278) | 1.1940 | 1.2136 | 2.9871 | 2.9892 |
| (0.004, 0.116, −0.005) | 1.3121 | 1.3120 | 2.9459 | 2.9455 |
| (−0.02, 0.119, 0.014) | 1.3054 | 1.3052 | 2.9654 | 2.9646 |
| (−0.012, 0.149, −0.035) | 1.3008 | 1.3017 | 3.0757 | 3.0778 |
| (−0.051, 0.169, 0.028) | 1.2782 | 1.2785 | 3.2131 | 3.2148 |
| (0.129, −0.009, −0.005) | 1.2840 | 1.2841 | 3.0318 | 3.0325 |
| (0.105, −0.007, 0.014) | 1.2975 | 1.2974 | 2.9360 | 2.9345 |
| (0.113, 0.024, −0.035) | 1.2853 | 1.2852 | 2.9711 | 2.9705 |
| (0.074, 0.044, 0.028) | 1.3146 | 1.3139 | 2.8663 | 2.8653 |
| (0.129, −0.009, 0.12) | 1.3025 | 1.3026 | 3.0821 | 3.0822 |
| (0.105, −0.007, 0.139) | 1.3093 | 1.3084 | 3.0007 | 3.0001 |
| (0.113, 0.024, 0.09) | 1.3069 | 1.3064 | 3.0153 | 3.0142 |
| (0.074, 0.044, 0.153) | 1.3086 | 1.3055 | 2.9547 | 2.9553 |
| (0.129, −0.009, 0.245) | 1.2914 | 1.2918 | 3.1898 | 3.1889 |
| (0.105, −0.007, 0.264) | 1.2900 | 1.2882 | 3.1264 | 3.1311 |
| (0.113, 0.024, 0.215) | 1.2963 | 1.2956 | 3.1229 | 3.1242 |
| (0.074, 0.044, 0.278) | 1.2782 | 1.2736 | 3.1012 | 3.1146 |

Over all the bands, weighted by how near each level is to its edge, the root mean square miss is 4.3 meV. The series doesn't overshoot the calculated edges.

### Valleys and band edges

A valley is a minimum of a band's distance from the gap. Minima with a barrier of under 15 meV between them count as one valley, which is placed at a point of symmetry if it holds one, and its depth is that of its lowest point. These lie within 0.3 eV of their edge. Copies are those that symmetry makes, less any that are joined in that way, and more copies or bands hold more carriers at the same energy.

| Carriers | k | Depth (eV) | Copies | Bands |
| --- | --- | --- | --- | --- |
| holes | (0, 0, 0) | 0.000 | 1 | 1 |
| holes | (0, 0, 0.5) | 0.146 | 1 | 1 |
| holes | (0, 0, 0) | 0.150 | 1 | 1 |
| holes | (0, 0, 0) | 0.167 | 1 | 1 |
| holes | (0, 0, 0) | 0.183 | 1 | 1 |
| holes | (0, 0, 0.5) | 0.228 | 1 | 1 |
| electrons | (0, 0, 0) | 0.000 | 1 | 1 |

The highest valence band is 0.31 eV wide among the calculated points, and the lowest conduction band 1.66 eV.

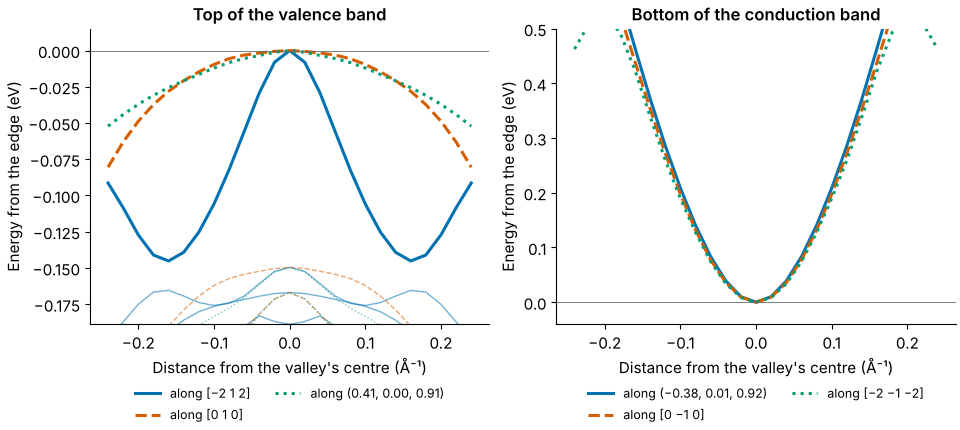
The interpolated bands of Na5SbO (S3) near each edge, in r²SCAN, along the three principal axes of that side's conductivity. Thick lines are the band at the edge, and thin ones any of the next three that come into view. The two panels have their own scales.

The band at the holes' edge, in eV from that edge, through k = (0, 0, 0):

| Distance (Å⁻¹) | Along [−2 1 2] | Along [0 1 0] | Along (0.41, 0.00, 0.91) |
| --- | --- | --- | --- |
| −0.24 | −0.0914 | −0.0805 | −0.0522 |
| −0.22 | −0.1085 | −0.0631 | −0.0442 |
| −0.20 | −0.1272 | −0.0488 | −0.0371 |
| −0.18 | −0.1411 | −0.0373 | −0.0309 |
| −0.16 | −0.1452 | −0.0281 | −0.0256 |
| −0.14 | −0.1392 | −0.0208 | −0.0209 |
| −0.12 | −0.1253 | −0.0147 | −0.0165 |
| −0.10 | −0.1059 | −0.0096 | −0.0121 |
| −0.08 | −0.0822 | −0.0056 | −0.0083 |
| −0.06 | −0.0557 | −0.0031 | −0.0055 |
| −0.04 | −0.0291 | −0.0017 | −0.0034 |
| −0.02 | −0.0081 | −0.0006 | −0.0012 |
| 0.00 | 0.0000 | 0.0000 | 0.0000 |
| 0.02 | −0.0081 | −0.0006 | −0.0012 |
| 0.04 | −0.0291 | −0.0017 | −0.0034 |
| 0.06 | −0.0557 | −0.0031 | −0.0055 |
| 0.08 | −0.0822 | −0.0056 | −0.0083 |
| 0.10 | −0.1059 | −0.0096 | −0.0121 |
| 0.12 | −0.1253 | −0.0147 | −0.0165 |
| 0.14 | −0.1392 | −0.0208 | −0.0209 |
| 0.16 | −0.1452 | −0.0281 | −0.0256 |
| 0.18 | −0.1411 | −0.0373 | −0.0309 |
| 0.20 | −0.1272 | −0.0488 | −0.0371 |
| 0.22 | −0.1085 | −0.0631 | −0.0442 |
| 0.24 | −0.0914 | −0.0805 | −0.0522 |

Its rise is its mean move away from the gap at ±0.04 Å⁻¹, and a parabola has m/mₑ = 3.81 eV Å² × k² over that rise. These masses are the fitted series' at this one point, and the next section's average over all the warm carriers. A rise that is smaller than the fit's miss of 4.3 meV gives only a rough one.

| Along | Rise (meV) | Mass (mₑ) |
| --- | --- | --- |
| [−2 1 2] | 29.10 | 0.21 |
| [0 1 0] | 1.70 | 3.6 |
| (0.41, 0.00, 0.91) | 3.40 | 1.8 |

The band at the electrons' edge, in eV from that edge, through k = (0, 0, 0):

| Distance (Å⁻¹) | Along (−0.38, 0.01, 0.92) | Along [0 −1 0] | Along [−2 −1 −2] |
| --- | --- | --- | --- |
| −0.24 | 0.8220 | 0.7786 | 0.4627 |
| −0.22 | 0.7432 | 0.6994 | 0.5106 |
| −0.20 | 0.6545 | 0.6151 | 0.5248 |
| −0.18 | 0.5603 | 0.5277 | 0.4935 |
| −0.16 | 0.4648 | 0.4396 | 0.4239 |
| −0.14 | 0.3722 | 0.3535 | 0.3395 |
| −0.12 | 0.2861 | 0.2721 | 0.2598 |
| −0.10 | 0.2086 | 0.1976 | 0.1898 |
| −0.08 | 0.1406 | 0.1321 | 0.1275 |
| −0.06 | 0.0833 | 0.0774 | 0.0742 |
| −0.04 | 0.0389 | 0.0359 | 0.0337 |
| −0.02 | 0.0101 | 0.0094 | 0.0086 |
| 0.00 | 0.0000 | 0.0000 | 0.0000 |
| 0.02 | 0.0101 | 0.0094 | 0.0086 |
| 0.04 | 0.0389 | 0.0359 | 0.0337 |
| 0.06 | 0.0833 | 0.0774 | 0.0742 |
| 0.08 | 0.1406 | 0.1321 | 0.1275 |
| 0.10 | 0.2086 | 0.1976 | 0.1898 |
| 0.12 | 0.2861 | 0.2721 | 0.2598 |
| 0.14 | 0.3722 | 0.3535 | 0.3395 |
| 0.16 | 0.4648 | 0.4396 | 0.4239 |
| 0.18 | 0.5603 | 0.5277 | 0.4935 |
| 0.20 | 0.6545 | 0.6151 | 0.5248 |
| 0.22 | 0.7432 | 0.6994 | 0.5106 |
| 0.24 | 0.8220 | 0.7786 | 0.4627 |

Its rises and masses are found in the same way.

| Along | Rise (meV) | Mass (mₑ) |
| --- | --- | --- |
| (−0.38, 0.01, 0.92) | 38.90 | 0.16 |
| [0 −1 0] | 35.90 | 0.17 |
| [−2 −1 −2] | 33.70 | 0.18 |

### Effective masses

The mass that counts for conduction averages over every valley and band that the carriers occupy. With one time τ between collisions, σ = ne²τ/m, so the calculated σ/τ and n give the tensor 1/m without any knowledge of τ.

For holes at 300 K, BoltzTraP2 returned these densities and conductivities, with σ/τ in 10¹⁶ S/(m s):

| Fermi level into the band (eV) | Holes per cm³ | xx | xy | xz | yy | yz | zz |
| --- | --- | --- | --- | --- | --- | --- | --- |
| −0.220 | 1.46×10¹⁶ | 0.0503 | 0.0000 | −0.0186 | 0.0138 | 0.0000 | 0.0176 |
| −0.200 | 3.16×10¹⁶ | 0.1091 | 0.0000 | −0.0402 | 0.0299 | 0.0000 | 0.0382 |
| −0.180 | 6.85×10¹⁶ | 0.2365 | 0.0000 | −0.0872 | 0.0648 | 0.0000 | 0.0828 |
| −0.160 | 1.48×10¹⁷ | 0.5124 | 0.0000 | −0.1888 | 0.1404 | 0.0000 | 0.1795 |
| −0.140 | 3.22×10¹⁷ | 1.1095 | 0.0000 | −0.4088 | 0.3041 | 0.0000 | 0.3887 |
| −0.120 | 6.96×10¹⁷ | 2.3994 | 0.0000 | −0.8840 | 0.6584 | 0.0000 | 0.8410 |
| −0.100 | 1.50×10¹⁸ | 5.1751 | 0.0000 | −1.9059 | 1.4233 | −0.0001 | 1.8152 |
| −0.080 | 3.24×10¹⁸ | 11.0988 | 0.0000 | −4.0841 | 3.0665 | −0.0002 | 3.8990 |
| −0.060 | 6.93×10¹⁸ | 23.5225 | −0.0001 | −8.6410 | 6.5622 | −0.0003 | 8.2911 |
| −0.040 | 1.46×10¹⁹ | 48.6858 | −0.0004 | −17.8227 | 13.8512 | −0.0004 | 17.2801 |
| −0.020 | 2.99×10¹⁹ | 96.4465 | −0.0013 | −35.0732 | 28.4840 | −0.0003 | 34.7131 |
| 0.000 | 5.85×10¹⁹ | 177.9220 | −0.0034 | −63.9686 | 56.0334 | 0.0010 | 65.7444 |

Between those rows, the 1.0×10¹⁷ holes per cm³ of a net doping of 10¹⁷ have this σ/τ, in the same unit:

```
    0.3451     0.0000    -0.1272
    0.0000     0.0945     0.0000
   -0.1272     0.0000     0.1209
```

Dividing by ne²/mₑ = 0.2818, also in that unit, gives 1/m in 1/mₑ:

```
    1.225     0.000    -0.451
    0.000     0.335     0.000
   -0.451     0.000     0.429
```

Its principal masses are 0.70 along [2 −1 −2], 3.0 along [0 −1 0] and 4.4 along (0.41, 0.00, 0.91). The conductivity mass of grains side by side is their harmonic mean, 1.51 mₑ. The Fermi level lies 0.170 eV from the edge, inside the gap, where one parabolic band of free electrons would hold 3.46×10¹⁶ per cm³. The density-of-states mass is therefore (1.00×10¹⁷/3.46×10¹⁶)^(2/3) = 2.03 mₑ.

With four different tenths of the k-points left out of the fit, though never the two at the edges, the conductivity mass is 1.494, 1.505, 1.515 and 1.628. Its largest change, 0.12 mₑ, is taken as the error from the sampling.

For electrons at 300 K, BoltzTraP2 returned these densities and conductivities, with σ/τ in 10¹⁶ S/(m s):

| Fermi level into the band (eV) | Electrons per cm³ | xx | xy | xz | yy | yz | zz |
| --- | --- | --- | --- | --- | --- | --- | --- |
| −0.129 | 1.24×10¹⁶ | 0.1819 | −0.0001 | −0.0092 | 0.1890 | 0.0001 | 0.2002 |
| −0.109 | 2.68×10¹⁶ | 0.3932 | −0.0002 | −0.0198 | 0.4085 | 0.0002 | 0.4328 |
| −0.089 | 5.77×10¹⁶ | 0.8473 | −0.0004 | −0.0426 | 0.8801 | 0.0005 | 0.9324 |
| −0.069 | 1.24×10¹⁷ | 1.8133 | −0.0008 | −0.0910 | 1.8835 | 0.0011 | 1.9952 |
| −0.049 | 2.61×10¹⁷ | 3.8274 | −0.0016 | −0.1916 | 3.9748 | 0.0022 | 4.2104 |
| −0.029 | 5.38×10¹⁷ | 7.8665 | −0.0026 | −0.3914 | 8.1671 | 0.0039 | 8.6501 |
| −0.009 | 1.06×10¹⁸ | 15.4407 | −0.0032 | −0.7598 | 16.0231 | 0.0058 | 16.9672 |
| +0.011 | 1.96×10¹⁸ | 28.3180 | −0.0023 | −1.3668 | 29.3673 | 0.0065 | 31.0862 |
| +0.031 | 3.35×10¹⁸ | 47.8236 | 0.0005 | −2.2429 | 49.5609 | 0.0043 | 52.4315 |
| +0.051 | 5.28×10¹⁸ | 74.3216 | 0.0024 | −3.3608 | 76.9782 | −0.0016 | 81.3738 |
| +0.071 | 7.75×10¹⁸ | 107.3630 | 0.0001 | −4.6634 | 111.1920 | −0.0120 | 117.4310 |
| +0.091 | 1.08×10¹⁹ | 146.1600 | −0.0042 | −6.0960 | 151.4710 | −0.0211 | 159.7910 |
| +0.111 | 1.43×10¹⁹ | 189.9650 | −0.0118 | −7.6210 | 197.1090 | −0.0161 | 207.6740 |
| +0.131 | 1.83×10¹⁹ | 238.2370 | −0.0326 | −9.2206 | 247.5070 | 0.0097 | 260.4870 |
| +0.151 | 2.28×10¹⁹ | 290.5690 | −0.0581 | −10.8828 | 302.1920 | 0.0400 | 317.7880 |
| +0.171 | 2.77×10¹⁹ | 346.6690 | −0.0587 | −12.5915 | 360.7370 | 0.0442 | 379.2570 |

Between those rows, the 1.0×10¹⁷ electrons per cm³ of a net doping of 10¹⁷ have this σ/τ, in the same unit:

```
    1.4677    -0.0007    -0.0737
   -0.0007     1.5246     0.0009
   -0.0737     0.0009     1.6150
```

Dividing by ne²/mₑ = 0.2818, also in that unit, gives 1/m in 1/mₑ:

```
    5.209    -0.002    -0.262
   -0.002     5.410     0.003
   -0.262     0.003     5.731
```

Its principal masses are 0.17 along (−0.38, 0.01, 0.92), 0.18 along [0 −1 0] and 0.20 along [−2 −1 −2]. The conductivity mass of grains side by side is their harmonic mean, 0.183 mₑ. The Fermi level lies 0.074 eV from the edge, inside the gap, where one parabolic band of free electrons would hold 1.38×10¹⁸ per cm³. The density-of-states mass is therefore (1.00×10¹⁷/1.38×10¹⁸)^(2/3) = 0.174 mₑ.

With four different tenths of the k-points left out of the fit, though never the two at the edges, the conductivity mass is 0.1836, 0.1840, 0.1838 and 0.1829. Its largest change, 5.4×10⁻⁴ mₑ, is taken as the error from the sampling. BoltzTraP2's four fits and sums, for both carriers, took 34 s on 4 CPUs (AMD EPYC).

Hotter carriers reach further from the edge, where a band is no longer a parabola and other valleys begin:

| Carriers | T (K) | Lightest | Middle | Heaviest | Conductivity mass | Density-of-states mass |
| --- | --- | --- | --- | --- | --- | --- |
| holes | 300 | 0.700 | 2.98 | 4.44 | 1.51 | 2.03 |
| holes | 600 | 1.52 | 3.79 | 5.41 | 2.71 | 2.64 |
| holes | 900 | 2.63 | 5.18 | 6.82 | 4.17 | 3.20 |
| electrons | 300 | 0.171 | 0.185 | 0.196 | 0.183 | 0.174 |
| electrons | 600 | 0.188 | 0.201 | 0.213 | 0.200 | 0.183 |
| electrons | 900 | 0.204 | 0.218 | 0.232 | 0.217 | 0.192 |

### The undoped crystal

A band holds carriers as N = 2(m kT/2πħ²)^(3/2) levels at its edge would, with m the density-of-states mass above. Heat then excites nᵢ = √(N_c N_v) exp(−E_g/2kT) of each kind. The gap is 1.353 + 0.726 = 2.079 eV, with the correction from the dielectric-dependent hybrid of r²SCAN, and is kept at its value for atoms at rest. Hybrids differ in how much exact exchange they mix in, and so in the gap. In the calculation of this polymorph's optics, HSE06 widens it by 1.425 − 1.319 = 0.106 eV. That would multiply nᵢ at 300 K by exp((0.726 − 0.106) eV/2kT), which is about 1.6×10⁵, and shows how uncertain nᵢ is.

| T (K) | N_c (per cm³) | N_v (per cm³) | E_g/2kT | nᵢ (per cm³) | Fermi level above the valence top (eV) |
| --- | --- | --- | --- | --- | --- |
| 300 | 1.82×10¹⁸ | 7.24×10¹⁹ | 40.21 | 39.6 | 1.087 |
| 600 | 5.56×10¹⁸ | 3.05×10²⁰ | 20.10 | 7.65×10¹⁰ | 1.143 |
| 900 | 1.10×10¹⁹ | 7.47×10²⁰ | 13.40 | 1.37×10¹⁴ | 1.203 |

### The Hall effect

With one kind of carrier alone, a Hall measurement gives n/r in place of the carriers' density n. With one time between collisions, the factor r is 1 for a single parabolic band, and departs from it where bands are warped or where light and heavy carriers conduct together. The sums were taken on a mesh of 99×81×33. For each carrier, S is the sum of v²(−∂f/∂E) along an axis, in 1/mₑ, and A is that of the slopes times the band's curvature in the plane of two axes, in 1/mₑ². For a field along axis 3, r₃ = A₁₂/(S₁S₂), and likewise for the others. None is given where the carriers would have to move along an axis with a mass over 3, since they would hop. A time that changes with energy would raise r. The fit and these sums took 20 s on 16 CPUs (AMD EPYC).

For holes, axes 1, 2 and 3 lie along [−2 1 2], [0 −1 0] and (−0.41, 0.00, −0.91).

| T (K) | Per cm³ | S₁ | S₂ | S₃ | A₂₃ | A₁₃ | A₁₂ | r₃ |
| --- | --- | --- | --- | --- | --- | --- | --- | --- |
| 300 | 10¹⁷ | 1.428 | 0.3354 | 0.2251 | 0.06951 | 0.2626 | 0.2869 | 0.60 |
| 300 | 10¹⁹ | 1.395 | 0.3365 | 0.2247 | 0.06944 | 0.2542 | 0.2806 | 0.60 |
| 300 | 10²⁰ | 1.158 | 0.3410 | 0.2218 | 0.06811 | 0.1981 | 0.2328 | 0.59 |
| 600 | 10¹⁷ | 0.6572 | 0.2638 | 0.1863 | 0.05234 | 0.09390 | 0.1186 | 0.68 |
| 600 | 10¹⁹ | 0.6513 | 0.2633 | 0.1860 | 0.05221 | 0.09262 | 0.1173 | 0.68 |
| 600 | 10²⁰ | 0.6028 | 0.2582 | 0.1834 | 0.05104 | 0.08213 | 0.1066 | 0.69 |
| 900 | 10¹⁷ | 0.3766 | 0.1930 | 0.1503 | 0.04279 | 0.04808 | 0.06637 | 0.91 |
| 900 | 10¹⁹ | 0.3749 | 0.1927 | 0.1501 | 0.04274 | 0.04778 | 0.06604 | 0.91 |
| 900 | 10²⁰ | 0.3608 | 0.1898 | 0.1487 | 0.04231 | 0.04522 | 0.06324 | 0.92 |

For electrons, axes 1, 2 and 3 lie along (0.38, 0.00, −0.92), [0 1 0] and [−2 −1 −2].

| T (K) | Per cm³ | S₁ | S₂ | S₃ | A₂₃ | A₁₃ | A₁₂ | r₁ | r₂ | r₃ |
| --- | --- | --- | --- | --- | --- | --- | --- | --- | --- | --- |
| 300 | 10¹⁷ | 5.843 | 5.411 | 5.100 | 27.68 | 29.90 | 31.74 | 1.00 | 1.00 | 1.00 |
| 300 | 10¹⁹ | 5.372 | 5.018 | 4.765 | 23.97 | 25.67 | 27.04 | 1.00 | 1.00 | 1.00 |
| 300 | 10²⁰ | 4.084 | 3.807 | 3.639 | 13.87 | 14.85 | 15.58 | 1.00 | 1.00 | 1.00 |
| 600 | 10¹⁷ | 5.322 | 4.964 | 4.705 | 23.56 | 25.27 | 26.69 | 1.01 | 1.01 | 1.01 |
| 600 | 10¹⁹ | 5.062 | 4.740 | 4.500 | 21.51 | 22.98 | 24.22 | 1.01 | 1.01 | 1.01 |
| 600 | 10²⁰ | 3.984 | 3.722 | 3.399 | 12.91 | 13.76 | 14.97 | 1.02 | 1.02 | 1.01 |
| 900 | 10¹⁷ | 4.902 | 4.587 | 4.315 | 20.25 | 21.64 | 22.94 | 1.02 | 1.02 | 1.02 |
| 900 | 10¹⁹ | 4.731 | 4.433 | 4.159 | 18.90 | 20.15 | 21.39 | 1.02 | 1.02 | 1.02 |

### Limits

A mass's error bar is its largest change when a tenth of the k-points is left out of the fit. That covers the sampling alone, and not the functional or the model. Along (0.41, 0.00, 0.91) the holes' mass is over 3, so their motion that way would be by hopping, and band transport's values along it aren't to be believed. Spin–orbit coupling is left out of S3, though heavy elements make up much of a band edge in the run that relaxed the cell, so that side's mass is uncertain. No Boltzmann mobility is given. It would need the static permittivity and the elastic constants of this cell from DFT. Whether the crystal can be doped is a question for its defects.

## Thermoelectric transport in Na5SbO (S3)

The bands are VASP's, in r²SCAN, with a Hubbard U where the polymorph has one.

The values are those of state S3, which stands for the polymorph. The bands, and any rates of scattering, are those of the calculation of the carriers.

### From the bands alone

The Seebeck coefficient S is the mean entropy that a carrier takes with it, over its charge. It depends on how the time between collisions changes with energy, and not on its size, so with few carriers, all of one kind, the bands nearly settle it. Rigid bands are filled to each doping. Two simple models show how much it hangs on the scattering: one time for all carriers, and a rate in proportion to the density of states, as sound waves give. σ/τ is the conductivity for each second of that one time. A mean S is tr(σS)/tr σ, in which each direction counts by its conductivity, so off-diagonal terms can put it outside the three entries shown. The second model's rate can turn the sign of S, which is that model's doing and no prediction. Where heat excites about as many carriers as the doping gives, electrons and holes cancel in S, which then hangs on the gap and on the ratio of their times.

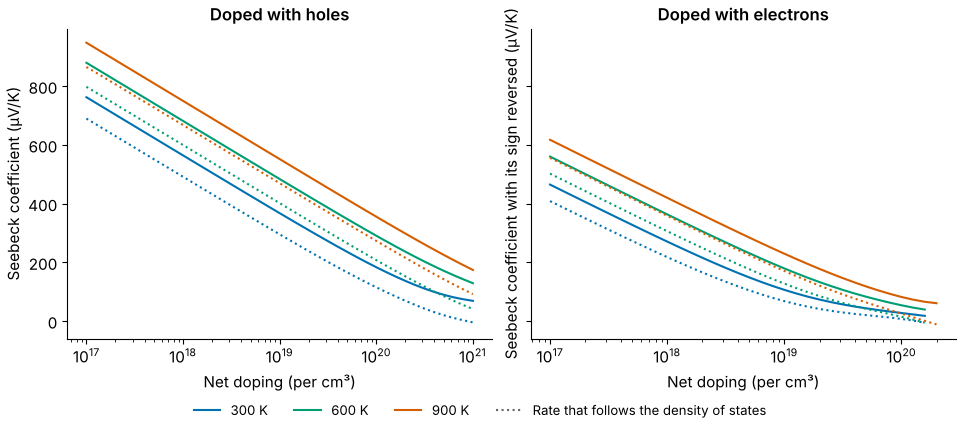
The Seebeck coefficient of Na5SbO (S3) from its bands alone, for grains side by side. Solid lines give every carrier the same time between collisions, and dotted ones a rate of scattering in proportion to the density of states.

With holes, BoltzTraP2's sums give the following, with S in μV/K:

| T (K) | Net doping per cm³ | Fermi level into the band (eV) | S xx | S yy | S zz | Mean S | Mean S in the second model | σ/τ (S/(m s)) |
| --- | --- | --- | --- | --- | --- | --- | --- | --- |
| 300 | 10¹⁷ | −0.170 | +749 | +815 | +802 | +763 | +690 | 1.87×10¹⁵ |
| 300 | 3×10¹⁷ | −0.142 | +654 | +720 | +708 | +668 | +595 | 5.60×10¹⁵ |
| 300 | 10¹⁸ | −0.111 | +551 | +617 | +605 | +564 | +492 | 1.87×10¹⁶ |
| 300 | 3×10¹⁸ | −0.082 | +456 | +522 | +510 | +470 | +398 | 5.58×10¹⁶ |
| 300 | 10¹⁹ | −0.050 | +353 | +419 | +408 | +368 | +296 | 1.84×10¹⁷ |
| 300 | 3×10¹⁹ | −0.020 | +261 | +326 | +317 | +276 | +206 | 5.34×10¹⁷ |
| 300 | 10²⁰ | +0.018 | +165 | +227 | +224 | +184 | +115 | 1.62×10¹⁸ |
| 300 | 3×10²⁰ | +0.061 | +90 | +145 | +153 | +113 | +45 | 3.93×10¹⁸ |
| 300 | 10²¹ | +0.128 | +47 | +80 | +98 | +69 | −5 | 8.65×10¹⁸ |
| 600 | 10¹⁷ | −0.415 | +853 | +912 | +928 | +880 | +798 | 1.04×10¹⁵ |
| 600 | 3×10¹⁷ | −0.358 | +759 | +818 | +833 | +786 | +704 | 3.12×10¹⁵ |
| 600 | 10¹⁸ | −0.296 | +655 | +714 | +730 | +682 | +600 | 1.04×10¹⁶ |
| 600 | 3×10¹⁸ | −0.239 | +561 | +619 | +635 | +587 | +505 | 3.11×10¹⁶ |
| 600 | 10¹⁹ | −0.176 | +457 | +516 | +532 | +484 | +402 | 1.03×10¹⁷ |
| 600 | 3×10¹⁹ | −0.119 | +364 | +422 | +438 | +391 | +308 | 3.06×10¹⁷ |
| 600 | 10²⁰ | −0.054 | +263 | +320 | +337 | +291 | +208 | 9.81×10¹⁷ |
| 600 | 3×10²⁰ | +0.010 | +178 | +231 | +250 | +206 | +121 | 2.66×10¹⁸ |
| 600 | 10²¹ | +0.092 | +103 | +143 | +165 | +129 | +41 | 6.89×10¹⁸ |
| 900 | 10¹⁷ | −0.692 | +924 | +967 | +986 | +948 | +866 | 6.76×10¹⁴ |
| 900 | 3×10¹⁷ | −0.606 | +829 | +872 | +891 | +854 | +772 | 2.03×10¹⁵ |
| 900 | 10¹⁸ | −0.513 | +726 | +769 | +788 | +750 | +668 | 6.76×10¹⁵ |
| 900 | 3×10¹⁸ | −0.428 | +631 | +674 | +693 | +656 | +573 | 2.03×10¹⁶ |
| 900 | 10¹⁹ | −0.334 | +527 | +570 | +589 | +552 | +470 | 6.74×10¹⁶ |
| 900 | 3×10¹⁹ | −0.249 | +433 | +476 | +495 | +458 | +376 | 2.01×10¹⁷ |
| 900 | 10²⁰ | −0.154 | +331 | +373 | +392 | +356 | +273 | 6.57×10¹⁷ |
| 900 | 3×10²⁰ | −0.064 | +242 | +281 | +300 | +265 | +183 | 1.87×10¹⁸ |
| 900 | 10²¹ | +0.043 | +153 | +184 | +203 | +174 | +92 | 5.32×10¹⁸ |

With four different tenths of the k-points left out of the fit, the mean S at 300 K and 10¹⁹ holes per cm³ is +367.2, +368.6, +367.4 and +377.6.

With electrons, BoltzTraP2's sums give the following, with S in μV/K:

| T (K) | Net doping per cm³ | Fermi level into the band (eV) | S xx | S yy | S zz | Mean S | Mean S in the second model | σ/τ (S/(m s)) |
| --- | --- | --- | --- | --- | --- | --- | --- | --- |
| 300 | 10¹⁷ | −0.074 | −465 | −465 | −465 | −465 | −409 | 1.54×10¹⁶ |
| 300 | 3×10¹⁷ | −0.045 | −372 | −371 | −371 | −371 | −316 | 4.60×10¹⁶ |
| 300 | 10¹⁸ | −0.011 | −271 | −271 | −271 | −271 | −218 | 1.52×10¹⁷ |
| 300 | 3×10¹⁸ | +0.027 | −185 | −185 | −185 | −185 | −137 | 4.49×10¹⁷ |
| 300 | 10¹⁹ | +0.086 | −106 | −107 | −106 | −107 | −68 | 1.42×10¹⁸ |
| 300 | 3×10¹⁹ | +0.180 | −58 | −58 | −58 | −58 | −30 | 3.89×10¹⁸ |
| 300 | 10²⁰ | +0.365 | −25 | −28 | −29 | −28 | −7 | 1.08×10¹⁹ |
| 600 | 10¹⁷ | −0.207 | −560 | −561 | −560 | −560 | −502 | 1.41×10¹⁶ |
| 600 | 3×10¹⁷ | −0.150 | −466 | −466 | −466 | −466 | −408 | 4.22×10¹⁶ |
| 600 | 10¹⁸ | −0.086 | −363 | −364 | −364 | −364 | −306 | 1.40×10¹⁷ |
| 600 | 3×10¹⁸ | −0.023 | −272 | −273 | −272 | −272 | −217 | 4.16×10¹⁷ |
| 600 | 10¹⁹ | +0.059 | −179 | −180 | −180 | −179 | −128 | 1.34×10¹⁸ |
| 600 | 3×10¹⁹ | +0.165 | −108 | −109 | −110 | −109 | −64 | 3.75×10¹⁸ |
| 600 | 10²⁰ | +0.355 | −43 | −59 | −59 | −54 | −15 | 1.04×10¹⁹ |
| 900 | 10¹⁷ | −0.364 | −614 | −619 | −619 | −618 | −556 | 1.30×10¹⁶ |
| 900 | 3×10¹⁷ | −0.279 | −519 | −525 | −525 | −523 | −462 | 3.89×10¹⁶ |
| 900 | 10¹⁸ | −0.184 | −416 | −422 | −422 | −420 | −359 | 1.29×10¹⁷ |
| 900 | 3×10¹⁸ | −0.094 | −323 | −329 | −329 | −327 | −267 | 3.85×10¹⁷ |
| 900 | 10¹⁹ | +0.014 | −225 | −232 | −232 | −230 | −171 | 1.25×10¹⁸ |
| 900 | 3×10¹⁹ | +0.138 | −143 | −153 | −153 | −150 | −94 | 3.53×10¹⁸ |
| 900 | 10²⁰ | +0.334 | −61 | −91 | −90 | −82 | −26 | 9.81×10¹⁸ |

With four different tenths of the k-points left out of the fit, the mean S at 300 K and 10¹⁹ electrons per cm³ is −106.6, −106.9, −106.8 and −106.5.

### Limits

The error bar on a Seebeck coefficient from the bands alone is its largest change when a tenth of the k-points is left out of the fit. That covers the sampling alone, and not the functional or the model. Along (0.41, 0.00, 0.91) the holes' mass is over 3, so their motion that way would be by hopping, and band transport's values along it aren't to be believed. Spin–orbit coupling is left out of S3, though heavy elements make up much of a band edge in the run that relaxed the cell, so that side's mass is uncertain. No power factor is given. It would need the static permittivity and the elastic constants of this cell from DFT. The bands are taken as rigid, and as they are at 0 K. Whether the crystal can be doped so far, or survives these temperatures, isn't decided here.
